# Simulated properties of Sr2HSN, polymorph S5

The nominal charges in Sr2HSN are Sr +2, H +1, S -2 and N -3. A structure search gave the polymorphs and their orderings their names. “The learned potential” is the interatomic potential of that search. These logs supplement a report on the compound, whose other calculations supply the inputs that aren't derived here.

S5, an ordered state, as relaxed in r²SCAN+rVV10 with no U, in fractional coordinates:
Pm; a 6.017, b 4.021, c 31.973, α 90.0, β 91.5, γ 90.0
Sr 1b 0.760 0.500 0.034
Sr 1a 0.184 0.000 0.469
Sr 1a 0.286 0.000 0.218
Sr 1b 0.791 0.500 0.284
Sr 1b 0.771 0.500 0.399
Sr 1b 0.878 0.500 0.148
Sr 1a 0.204 0.000 0.354
Sr 1a 0.372 0.000 0.104
Sr 1b 0.693 0.500 0.535
Sr 1a 0.248 0.000 0.969
Sr 1a 0.220 0.000 0.719
Sr 1b 0.724 0.500 0.784
Sr 1b 0.637 0.500 0.898
Sr 1b 0.812 0.500 0.649
Sr 1a 0.132 0.000 0.855
Sr 1a 0.305 0.000 0.605
H 1b 0.442 0.500 0.172
H 1b 0.335 0.500 0.423
H 1a 0.929 0.000 0.080
H 1a 0.640 0.000 0.330
H 1b 0.376 0.500 0.673
H 1b 0.080 0.500 0.923
H 1a 0.862 0.000 0.581
H 1a 0.569 0.000 0.830
S 1a 0.679 0.000 0.466
S 1a 0.783 0.000 0.214
S 1b 0.295 0.500 0.287
S 1b 0.258 0.500 0.038
S 1a 0.750 0.000 0.965
S 1a 0.716 0.000 0.715
S 1b 0.228 0.500 0.788
S 1b 0.191 0.500 0.539
N 1b 0.282 0.500 0.159
N 1b 0.175 0.500 0.410
N 1a 0.773 0.000 0.093
N 1a 0.799 0.000 0.343
N 1b 0.216 0.500 0.660
N 1b 0.236 0.500 0.910
N 1a 0.706 0.000 0.594
N 1a 0.728 0.000 0.843
Sr has 5 or 6 S/N at 2.45–3.03 Å; H has 1 N at 1.03–1.04 Å.
By those neighbours, the Sr polyhedra share corners and edges with one another and form a three-dimensional network; no two H share an anion. All the bonds between cations and anions together form a three-dimensional network.

A calculation below may use another cell or other axes, or relax the structure again.

## Thermal expansion and heat capacity of polymorph S5

The phonons here are calculated in the learned interatomic potential that was used for the structure search.

A harmonic crystal doesn't expand. A real one does because its frequencies change with strain, so that straining it can lower the phonons' free energy at the cost of some elastic energy. Two routes are taken. The first expands to first order about the static structure, which gives every direction. The second finds the least of the free energy over several volumes, which also gives the bulk modulus against temperature, but it keeps the static shape of the cell at each volume. Neither includes the change of frequency that the phonons' own amplitudes bring.

### Polymorph S5

The structure (Pm, 40 atoms) was taken from DFT and relaxed again in the learned potential, since phonons need a structure at rest in the forces that are used. Its volume went from 19.331 to 19.127 Å³ per atom, a change of −1.1%, and the furthest that an atom moved within the cell was 0.040 Å. The conventional cell is then a = 5.970, b = 4.007 and c = 31.995 Å, with α = 90.0°, β = 91.4° and γ = 90.0°.

The force constants come from moving each of the 40 atoms of the primitive cell by ±0.02 Å along three axes, in a supercell of 560 atoms whose shortest repeat is 18.4 Å. On a mesh of 18×12×2 wave vectors, which avoids Γ, the frequencies reach 98.86 THz and average 13.53 THz. The lowest is 0.18 THz, so none is imaginary.

The mesh's modes are spread as follows, per atom of the crystal. Each mode is divided among the elements by their shares of its kinetic energy.

| Frequency (THz) | All | H | N | S | Sr |
| --- | --- | --- | --- | --- | --- |
| 0.00 to 3.30 | 0.5494 | 0.0029 | 0.0177 | 0.0444 | 0.4844 |
| 3.30 to 6.59 | 0.9616 | 0.0030 | 0.0262 | 0.2810 | 0.6514 |
| 6.59 to 9.89 | 0.6858 | 0.0179 | 0.3575 | 0.2640 | 0.0464 |
| 9.89 to 13.18 | 0.2032 | 0.0161 | 0.1631 | 0.0097 | 0.0143 |
| 13.18 to 16.48 | 0.0083 | 0.0080 | 0.0003 | 0.0000 | 0.0001 |
| 16.48 to 19.77 | 0.3917 | 0.3652 | 0.0221 | 0.0008 | 0.0035 |
| 95.58 to 98.87 | 0.2000 | 0.1870 | 0.0130 | 0.0000 | 0.0000 |

#### Heat capacity and entropy

With x = hν/kT, a mode adds k·x²eˣ/(eˣ − 1)² to the heat capacity, k[x/(eˣ − 1) − ln(1 − e⁻ˣ)] to the entropy, and hν/2 + kT ln(1 − e⁻ˣ) to the free energy. These are averaged over the mesh, and given per atom. The mean square frequency is 720.76 THz², which corresponds to a Debye temperature of (h/k)·√(5⟨ν²⟩/3) = 1663 K.

| T (K) | Free energy (meV) | Energy (meV) | Entropy (k) | Cv (k) | Cv (J/(g K)) |
| --- | --- | --- | --- | --- | --- |
| 0 | 83.93 | 83.93 | 0.0000 | 0.0000 | 0.0000 |
| 30 | 83.88 | 84.08 | 0.0744 | 0.2169 | 0.0406 |
| 40 | 83.78 | 84.34 | 0.1620 | 0.4045 | 0.0756 |
| 50 | 83.60 | 84.77 | 0.2732 | 0.5987 | 0.1120 |
| 75 | 82.66 | 86.56 | 0.6023 | 1.0399 | 0.1945 |
| 100 | 80.99 | 89.18 | 0.9510 | 1.3852 | 0.2590 |
| 125 | 78.57 | 92.46 | 1.2894 | 1.6453 | 0.3077 |
| 150 | 75.45 | 96.23 | 1.6077 | 1.8438 | 0.3448 |
| 200 | 67.26 | 104.82 | 2.1792 | 2.1215 | 0.3967 |
| 250 | 56.78 | 114.37 | 2.6733 | 2.3010 | 0.4303 |
| 300 | 44.31 | 124.56 | 3.1042 | 2.4217 | 0.4529 |
| 350 | 30.10 | 135.19 | 3.4842 | 2.5054 | 0.4685 |
| 400 | 14.35 | 146.12 | 3.8228 | 2.5654 | 0.4797 |
| 450 | −2.79 | 157.27 | 4.1277 | 2.6097 | 0.4880 |
| 500 | −21.18 | 168.59 | 4.4045 | 2.6434 | 0.4943 |
| 600 | −61.29 | 191.60 | 4.8910 | 2.6919 | 0.5034 |
| 700 | −105.28 | 214.95 | 5.3087 | 2.7263 | 0.5098 |
| 800 | −152.63 | 238.56 | 5.6746 | 2.7538 | 0.5149 |
| 900 | −202.96 | 262.40 | 6.0003 | 2.7772 | 0.5193 |
| 1000 | −255.96 | 286.42 | 6.2940 | 2.7980 | 0.5232 |

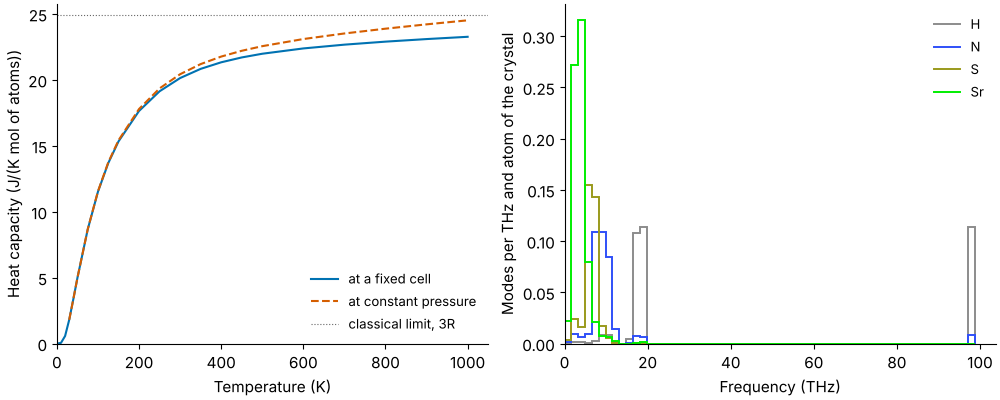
The lattice's heat capacity in S5 (left), and the density of the phonons from which it comes, divided among the elements by their shares of each mode's kinetic energy (right).

#### Stiffness

The cell was strained by ±0.6% in each of the six Voigt directions, with shears as engineering strains, and its atoms were relaxed each time. x, y and z are the Cartesian axes in which the conventional cell's unit vectors are a = (−1.000, 0.000, 0.000), b = (0.000, 1.000, 0.000), c = (0.024, 0.000, −1.000). Stresses are in GPa, and positive in tension.

| Strain | xx | yy | zz | yz | xz | xy | Energy (meV/atom) | Largest shift (Å) |
| --- | --- | --- | --- | --- | --- | --- | --- | --- |
| +xx | 0.546 | 0.159 | 0.143 | 0.000 | −0.003 | 0.000 | 0.199 | 0.018 |
| −xx | −0.582 | −0.167 | −0.145 | 0.000 | 0.003 | 0.000 | 0.206 | 0.018 |
| +yy | 0.163 | 0.685 | 0.229 | 0.000 | −0.003 | 0.000 | 0.248 | 0.008 |
| −yy | −0.164 | −0.707 | −0.242 | 0.000 | 0.003 | 0.000 | 0.253 | 0.009 |
| +zz | 0.142 | 0.229 | 0.647 | 0.000 | −0.024 | 0.000 | 0.233 | 0.015 |
| −zz | −0.146 | −0.242 | −0.659 | 0.000 | 0.026 | 0.000 | 0.235 | 0.017 |
| +yz | −0.002 | −0.006 | −0.006 | 0.309 | 0.000 | −0.002 | 0.112 | 0.005 |
| −yz | −0.002 | −0.006 | −0.005 | −0.309 | 0.000 | 0.002 | 0.112 | 0.005 |
| +xz | −0.004 | −0.004 | −0.023 | 0.000 | 0.166 | 0.000 | 0.060 | 0.008 |
| −xz | 0.002 | 0.002 | 0.026 | 0.000 | −0.165 | 0.000 | 0.060 | 0.008 |
| +xy | 0.000 | 0.001 | −0.002 | −0.002 | 0.000 | 0.123 | 0.045 | 0.021 |
| −xy | 0.000 | 0.001 | −0.002 | 0.002 | 0.000 | −0.123 | 0.045 | 0.021 |

Each column of the stiffness is the difference between two such stresses over 0.012. So C₁₁ = (0.546 − (−0.582))/0.012 = 94.0 GPa. Making the matrix symmetric and giving it the relaxed structure's symmetry changes no entry by more than 0.1 GPa.

| C (GPa) | xx | yy | zz | yz | xz | xy |
| --- | --- | --- | --- | --- | --- | --- |
| xx | 94.0 | 27.2 | 24.0 | 0.0 | −0.5 | 0.0 |
| yy | 27.2 | 116.0 | 39.3 | 0.0 | −0.5 | 0.0 |
| zz | 24.0 | 39.3 | 108.8 | 0.0 | −4.1 | 0.0 |
| yz | 0.0 | 0.0 | 0.0 | 51.5 | 0.0 | −0.3 |
| xz | −0.5 | −0.5 | −4.1 | 0.0 | 27.6 | 0.0 |
| xy | 0.0 | 0.0 | 0.0 | −0.3 | 0.0 | 20.5 |

Its least eigenvalue is 20.5 GPa, so it resists every strain. Its inverse is the compliance S, and one over the sum of S's upper left nine entries is the static bulk modulus under even pressure, 54.4 GPa.

#### Grüneisen parameters

The force constants were calculated again in each of the twelve strained cells. A mode with eigenvector e and angular frequency ω then has γᵢ = −⟨e|∂D/∂εᵢ|e⟩/(2ω²) = −∂ln ω/∂εᵢ, where D is the dynamical matrix, and its volume parameter is the mean of γ along x, y and z. The optical modes at Γ are these. Each tensor is given the relaxed structure's symmetry, since a supercell can have less. Modes within 0.005 THz share their mean. No separate long-range electric term is added to the phonons, so the splitting of longitudinal from transverse optical modes is missing at Γ and rough near it.

| Mode | THz | Mostly | γ xx | γ yy | γ zz | γ volume |
| --- | --- | --- | --- | --- | --- | --- |
| 4 | 0.81 | Sr 79% | 1.86 | 0.25 | −2.33 | −0.08 |
| 5 | 0.85 | Sr 79% | 1.52 | 0.20 | −1.87 | −0.05 |
| 6 | 1.10 | Sr 81% | 0.83 | 3.30 | 3.11 | 2.41 |
| 7 | 1.12 | Sr 81% | 0.80 | 3.26 | 3.29 | 2.45 |
| 8 | 1.52 | Sr 77% | 1.73 | 0.42 | −1.56 | 0.20 |
| 9 | 1.63 | Sr 82% | 0.92 | 0.70 | −0.22 | 0.47 |
| 10 | 1.63 | Sr 81% | 0.66 | 1.04 | 0.82 | 0.84 |
| 11 | 1.75 | Sr 83% | 0.44 | 0.94 | 0.56 | 0.65 |
| 12 | 1.95 | Sr 86% | 0.97 | 3.97 | 3.30 | 2.75 |
| 13 | 2.19 | Sr 89% | 0.29 | 2.49 | 3.11 | 1.96 |
| 14 | 2.28 | Sr 85% | 1.36 | 0.51 | −1.09 | 0.26 |
| 15 | 2.37 | Sr 86% | 1.15 | 0.36 | −1.03 | 0.16 |
| 16 | 2.56 | Sr 87% | −1.03 | −0.36 | 2.26 | 0.29 |
| 17 | 2.59 | Sr 84% | 1.42 | 0.43 | −1.20 | 0.22 |
| 18 | 2.63 | Sr 89% | −0.89 | 0.45 | 2.55 | 0.70 |
| 19 | 2.65 | Sr 90% | −0.94 | 0.57 | 2.51 | 0.71 |
| 20 | 2.72 | Sr 91% | −0.84 | 1.53 | 2.84 | 1.17 |
| 21 | 2.76 | Sr 94% | 0.23 | 2.98 | 3.22 | 2.14 |
| 22 | 2.77 | Sr 94% | 0.29 | 3.03 | 3.17 | 2.16 |
| 23 | 2.82 | Sr 84% | 1.06 | 0.39 | −0.75 | 0.23 |
| 24 | 2.97 | Sr 86% | 1.45 | 0.51 | −0.46 | 0.50 |
| 25 | 3.06 | Sr 99% | −0.11 | 3.02 | 3.33 | 2.08 |
| 26 | 3.13 | Sr 85% | 0.42 | 0.93 | 0.90 | 0.75 |
| 27 | 3.19 | Sr 87% | 0.49 | 0.95 | 1.25 | 0.89 |
| 28 | 3.36 | Sr 84% | 0.33 | 1.25 | 1.66 | 1.08 |
| 29 | 3.39 | Sr 96% | 1.28 | 1.53 | 2.41 | 1.74 |
| 30 | 3.42 | Sr 95% | 0.91 | 0.87 | 2.30 | 1.36 |
| 31 | 3.42 | Sr 94% | 0.91 | 0.87 | 2.30 | 1.36 |
| 32 | 3.49 | Sr 89% | 0.07 | 0.77 | −0.21 | 0.21 |
| 33 | 3.54 | Sr 94% | 0.48 | 0.99 | 2.20 | 1.22 |
| 34 | 3.66 | Sr 91% | 0.63 | 0.61 | 0.11 | 0.45 |
| 35 | 3.89 | Sr 93% | 0.06 | 1.12 | 0.34 | 0.51 |
| 36 | 4.07 | Sr 92% | 0.41 | 1.01 | 0.46 | 0.62 |
| 37 | 4.13 | Sr 94% | 0.41 | 0.99 | 0.47 | 0.62 |
| 38 | 4.23 | Sr 93% | −0.08 | 0.96 | 1.08 | 0.65 |
| 39 | 4.29 | Sr 95% | 0.35 | 1.24 | 1.13 | 0.90 |
| 40 | 4.35 | Sr 90% | 0.23 | 1.63 | 2.16 | 1.34 |
| 41 | 4.42 | Sr 93% | 0.13 | 1.52 | 1.45 | 1.03 |
| 42 | 4.50 | Sr 97% | 0.28 | 1.32 | 0.87 | 0.82 |
| 43 | 4.56 | Sr 94% | −0.05 | 1.17 | 0.94 | 0.69 |
| 44 | 4.86 | Sr 96% | 0.14 | 1.54 | 1.52 | 1.07 |
| 45 | 4.93 | Sr 95% | 0.04 | 1.58 | 1.93 | 1.18 |
| 46 | 5.10 | Sr 97% | −0.04 | 1.45 | 1.49 | 0.97 |
| 47 | 5.15 | Sr 91% | −0.03 | 1.59 | 2.04 | 1.20 |
| 48 | 5.19 | Sr 97% | −0.09 | 1.52 | 1.67 | 1.03 |
| 49 | 5.69 | S 83% | −0.44 | 2.01 | 3.24 | 1.60 |
| 50 | 5.70 | S 83% | −0.42 | 2.01 | 3.20 | 1.60 |
| 51 | 5.71 | S 83% | −0.44 | 2.00 | 3.22 | 1.60 |
| 52 | 5.72 | S 83% | −0.40 | 1.95 | 3.16 | 1.57 |
| 53 | 5.89 | S 87% | 0.01 | 1.73 | 2.93 | 1.56 |
| 54 | 5.90 | S 86% | 0.02 | 1.66 | 2.89 | 1.52 |
| 55 | 5.92 | S 86% | −0.08 | 1.71 | 2.96 | 1.53 |
| 56 | 5.93 | S 66% | 2.75 | 1.70 | 1.35 | 1.93 |
| 57 | 5.95 | S 85% | −0.11 | 1.69 | 2.95 | 1.51 |
| 58 | 6.06 | S 70% | 4.91 | 0.55 | 0.11 | 1.86 |
| 59 | 6.23 | S 72% | 5.87 | 0.03 | −0.27 | 1.88 |
| 60 | 6.25 | S 73% | 5.53 | 0.25 | −0.06 | 1.91 |
| 61 | 6.26 | S 71% | 3.81 | 1.13 | 0.61 | 1.85 |
| 62 | 6.38 | S 75% | 3.24 | 1.14 | 0.66 | 1.68 |
| 63 | 6.43 | S 73% | 4.12 | 1.07 | 0.68 | 1.96 |
| 64 | 6.46 | S 80% | 4.12 | 0.67 | 0.23 | 1.67 |
| 65 | 6.72 | S 78% | 4.56 | 0.49 | 0.17 | 1.74 |
| 66 | 6.92 | S 77% | 2.64 | 1.53 | 1.16 | 1.78 |
| 67 | 7.05 | S 78% | 2.45 | 1.53 | 1.20 | 1.73 |
| 68 | 7.12 | S 78% | 2.18 | 1.60 | 1.29 | 1.69 |
| 69 | 7.35 | S 85% | 0.95 | 1.82 | 1.72 | 1.50 |
| 70 | 7.41 | N 93% | 1.36 | 3.45 | 3.49 | 2.76 |
| 71 | 7.42 | N 92% | 1.36 | 3.45 | 3.49 | 2.76 |
| 72 | 7.42 | N 92% | 1.36 | 3.45 | 3.49 | 2.76 |
| 73 | 7.50 | N 89% | 1.36 | 3.47 | 3.50 | 2.78 |
| 74 | 7.51 | N 90% | 1.36 | 3.47 | 3.50 | 2.78 |
| 75 | 7.51 | N 90% | 1.36 | 3.47 | 3.50 | 2.78 |
| 76 | 7.53 | N 95% | 0.78 | 3.43 | 3.49 | 2.57 |
| 77 | 7.57 | N 90% | 1.04 | 3.41 | 3.51 | 2.66 |
| 78 | 7.95 | N 49% | −0.17 | 2.16 | 1.50 | 1.16 |
| 79 | 8.21 | S 54% | −0.26 | 2.02 | 1.42 | 1.06 |
| 80 | 8.27 | S 57% | −0.01 | 1.84 | 1.46 | 1.10 |
| 81 | 8.73 | N 70% | −0.95 | 1.49 | 1.00 | 0.51 |
| 82 | 8.86 | N 57% | −0.94 | 1.23 | 1.12 | 0.47 |
| 83 | 8.90 | N 58% | −0.86 | 1.40 | 1.04 | 0.53 |
| 84 | 8.96 | N 77% | −3.03 | −0.09 | 0.20 | −0.97 |
| 85 | 9.30 | N 65% | −0.16 | 1.25 | 1.05 | 0.71 |
| 86 | 9.60 | N 71% | 0.51 | 1.98 | 1.58 | 1.36 |
| 87 | 9.61 | N 69% | 0.44 | 1.78 | 1.64 | 1.29 |
| 88 | 9.71 | N 66% | 0.41 | 1.88 | 1.74 | 1.34 |
| 89 | 9.82 | N 63% | 0.43 | 1.90 | 1.72 | 1.35 |
| 90 | 10.67 | N 84% | −0.50 | 0.60 | 0.48 | 0.19 |
| 91 | 10.70 | N 91% | −1.04 | 0.95 | 0.24 | 0.05 |
| 92 | 10.71 | N 90% | −0.99 | 0.91 | 0.27 | 0.06 |
| 93 | 10.71 | N 90% | −0.99 | 0.91 | 0.27 | 0.06 |
| 94 | 11.41 | N 80% | 0.77 | 1.77 | 1.31 | 1.28 |
| 95 | 11.57 | N 78% | 0.74 | 1.77 | 1.38 | 1.30 |
| 96 | 11.64 | N 78% | 0.83 | 1.79 | 1.22 | 1.28 |
| 97 | 16.10 | H 97% | 0.43 | −0.53 | 2.82 | 0.90 |
| 98 | 16.73 | H 97% | 0.51 | −0.61 | 2.61 | 0.84 |
| 99 | 16.85 | H 96% | −0.29 | −0.28 | 3.13 | 0.85 |
| 100 | 16.85 | H 96% | −0.29 | −0.28 | 3.13 | 0.85 |
| 101 | 16.85 | H 96% | −0.29 | −0.28 | 3.13 | 0.85 |
| 102 | 17.46 | H 96% | −0.35 | −0.33 | 2.89 | 0.74 |
| 103 | 17.46 | H 96% | −0.35 | −0.33 | 2.89 | 0.74 |
| 104 | 17.47 | H 96% | −0.31 | −0.32 | 2.90 | 0.76 |
| 105 | 18.94 | H 89% | 2.24 | 1.04 | 0.74 | 1.34 |
| 106 | 18.96 | H 89% | 2.36 | 1.06 | 0.71 | 1.38 |
| 107 | 19.06 | H 89% | 2.22 | 1.01 | 0.78 | 1.34 |
| 108 | 19.07 | H 90% | 2.66 | 1.07 | 0.70 | 1.48 |
| 109 | 19.34 | H 93% | 1.98 | 1.11 | 0.66 | 1.25 |
| 110 | 19.43 | H 92% | 2.05 | 0.98 | 0.63 | 1.22 |
| 111 | 19.46 | H 92% | 2.15 | 1.21 | 0.54 | 1.30 |
| 112 | 19.61 | H 91% | 2.37 | 1.15 | 0.75 | 1.42 |
| 113 | 98.20 | H 93% | 0.24 | −0.03 | −0.04 | 0.06 |
| 114 | 98.21 | H 93% | 0.24 | −0.03 | −0.04 | 0.06 |
| 115 | 98.21 | H 93% | 0.24 | −0.03 | −0.04 | 0.06 |
| 116 | 98.22 | H 93% | 0.24 | −0.03 | −0.04 | 0.06 |
| 117 | 98.23 | H 93% | 0.24 | −0.03 | −0.04 | 0.06 |
| 118 | 98.23 | H 93% | 0.24 | −0.03 | −0.04 | 0.06 |
| 119 | 98.76 | H 93% | 0.19 | −0.02 | −0.06 | 0.04 |
| 120 | 98.79 | H 94% | 0.18 | −0.01 | −0.06 | 0.04 |

Over the whole mesh, with the branches numbered by frequency at each wave vector:

| Branch | Range (THz) | Mean γ | Its standard deviation | Heat capacity at 300 K (k) | Mostly |
| --- | --- | --- | --- | --- | --- |
| 1 | 0.18 to 2.59 | 0.44 | 0.65 | 0.993 | Sr 84% |
| 2 | 0.37 to 2.62 | 0.33 | 0.44 | 0.992 | Sr 84% |
| 3 | 0.53 to 2.65 | 0.41 | 0.53 | 0.991 | Sr 84% |
| 4 | 0.66 to 2.68 | 0.52 | 0.53 | 0.991 | Sr 84% |
| 5 | 0.82 to 2.73 | 0.69 | 0.46 | 0.990 | Sr 86% |
| 6 | 1.07 to 2.78 | 0.71 | 0.41 | 0.989 | Sr 86% |
| 7 | 1.28 to 2.84 | 0.67 | 0.40 | 0.989 | Sr 87% |
| 8 | 1.37 to 2.89 | 0.77 | 0.43 | 0.988 | Sr 87% |
| 9 | 1.45 to 2.96 | 0.95 | 0.45 | 0.987 | Sr 88% |
| 10 | 1.81 to 2.98 | 0.96 | 0.41 | 0.986 | Sr 88% |
| 11 | 1.83 to 2.99 | 0.92 | 0.36 | 0.986 | Sr 88% |
| 12 | 2.04 to 3.02 | 0.89 | 0.33 | 0.985 | Sr 88% |
| 13 | 2.19 to 3.07 | 0.95 | 0.28 | 0.984 | Sr 89% |
| 14 | 2.30 to 3.09 | 1.03 | 0.32 | 0.984 | Sr 90% |
| 15 | 2.46 to 3.12 | 0.95 | 0.29 | 0.983 | Sr 90% |
| 16 | 2.55 to 3.18 | 1.02 | 0.28 | 0.982 | Sr 90% |
| 17 | 2.58 to 3.45 | 1.05 | 0.30 | 0.981 | Sr 91% |
| 18 | 2.61 to 3.46 | 1.14 | 0.25 | 0.980 | Sr 91% |
| 19 | 2.64 to 3.51 | 1.16 | 0.30 | 0.980 | Sr 92% |
| 20 | 2.70 to 3.54 | 1.13 | 0.31 | 0.979 | Sr 92% |
| 21 | 2.73 to 3.58 | 1.24 | 0.25 | 0.978 | Sr 93% |
| 22 | 2.77 to 3.61 | 1.21 | 0.28 | 0.978 | Sr 93% |
| 23 | 2.88 to 3.67 | 1.28 | 0.21 | 0.977 | Sr 94% |
| 24 | 2.92 to 3.71 | 1.20 | 0.18 | 0.976 | Sr 93% |
| 25 | 3.03 to 3.75 | 1.19 | 0.19 | 0.976 | Sr 94% |
| 26 | 3.06 to 3.81 | 1.25 | 0.24 | 0.975 | Sr 94% |
| 27 | 3.17 to 3.90 | 1.17 | 0.25 | 0.974 | Sr 93% |
| 28 | 3.25 to 3.91 | 1.17 | 0.23 | 0.973 | Sr 94% |
| 29 | 3.33 to 3.94 | 1.21 | 0.18 | 0.972 | Sr 94% |
| 30 | 3.36 to 3.96 | 1.18 | 0.18 | 0.971 | Sr 94% |
| 31 | 3.37 to 4.01 | 1.16 | 0.21 | 0.971 | Sr 94% |
| 32 | 3.47 to 4.13 | 1.16 | 0.16 | 0.970 | Sr 94% |
| 33 | 3.53 to 4.41 | 1.22 | 0.22 | 0.967 | Sr 93% |
| 34 | 3.58 to 4.44 | 1.24 | 0.21 | 0.966 | Sr 93% |
| 35 | 3.68 to 4.45 | 1.23 | 0.24 | 0.965 | Sr 93% |
| 36 | 3.79 to 4.49 | 1.25 | 0.23 | 0.964 | Sr 92% |
| 37 | 3.93 to 4.53 | 1.24 | 0.18 | 0.962 | Sr 92% |
| 38 | 4.12 to 4.62 | 1.19 | 0.24 | 0.961 | Sr 92% |
| 39 | 4.21 to 4.72 | 1.20 | 0.24 | 0.959 | Sr 92% |
| 40 | 4.24 to 4.75 | 1.17 | 0.24 | 0.958 | Sr 92% |
| 41 | 4.27 to 5.05 | 1.18 | 0.24 | 0.956 | Sr 91% |
| 42 | 4.39 to 5.08 | 1.24 | 0.22 | 0.955 | Sr 92% |
| 43 | 4.51 to 5.25 | 1.24 | 0.17 | 0.952 | Sr 91% |
| 44 | 4.61 to 5.27 | 1.20 | 0.13 | 0.951 | Sr 92% |
| 45 | 4.72 to 5.42 | 1.18 | 0.12 | 0.948 | Sr 91% |
| 46 | 4.76 to 5.46 | 1.16 | 0.14 | 0.947 | Sr 91% |
| 47 | 4.83 to 5.53 | 1.19 | 0.11 | 0.945 | Sr 92% |
| 48 | 4.87 to 5.64 | 1.18 | 0.08 | 0.944 | Sr 93% |
| 49 | 5.72 to 5.98 | 1.78 | 0.10 | 0.930 | S 79% |
| 50 | 5.73 to 6.05 | 1.77 | 0.11 | 0.930 | S 80% |
| 51 | 5.74 to 6.08 | 1.76 | 0.10 | 0.929 | S 80% |
| 52 | 5.75 to 6.11 | 1.74 | 0.10 | 0.928 | S 81% |
| 53 | 5.86 to 6.20 | 1.71 | 0.09 | 0.926 | S 82% |
| 54 | 5.88 to 6.22 | 1.68 | 0.10 | 0.925 | S 83% |
| 55 | 5.89 to 6.25 | 1.67 | 0.09 | 0.925 | S 83% |
| 56 | 5.90 to 6.31 | 1.66 | 0.09 | 0.924 | S 83% |
| 57 | 5.90 to 6.72 | 1.71 | 0.08 | 0.918 | S 81% |
| 58 | 5.92 to 6.73 | 1.71 | 0.07 | 0.917 | S 81% |
| 59 | 5.96 to 6.75 | 1.68 | 0.09 | 0.916 | S 82% |
| 60 | 6.05 to 6.76 | 1.67 | 0.09 | 0.915 | S 82% |
| 61 | 6.09 to 6.77 | 1.64 | 0.09 | 0.914 | S 82% |
| 62 | 6.27 to 6.80 | 1.65 | 0.10 | 0.913 | S 81% |
| 63 | 6.32 to 6.81 | 1.66 | 0.11 | 0.912 | S 81% |
| 64 | 6.41 to 6.83 | 1.65 | 0.11 | 0.910 | S 80% |
| 65 | 6.62 to 7.05 | 1.62 | 0.14 | 0.906 | S 78% |
| 66 | 6.73 to 7.06 | 1.62 | 0.14 | 0.905 | S 79% |
| 67 | 6.75 to 7.08 | 1.61 | 0.14 | 0.904 | S 78% |
| 68 | 6.88 to 7.23 | 1.60 | 0.15 | 0.902 | S 76% |
| 69 | 6.93 to 7.36 | 1.59 | 0.17 | 0.900 | S 74% |
| 70 | 6.98 to 7.47 | 1.66 | 0.33 | 0.898 | S 69% |
| 71 | 7.04 to 7.54 | 1.65 | 0.34 | 0.897 | S 70% |
| 72 | 7.07 to 7.56 | 1.70 | 0.41 | 0.896 | S 66% |
| 73 | 7.43 to 8.08 | 1.67 | 0.61 | 0.880 | N 89% |
| 74 | 7.47 to 8.22 | 1.83 | 0.51 | 0.878 | N 88% |
| 75 | 7.51 to 8.28 | 1.82 | 0.51 | 0.877 | N 88% |
| 76 | 7.53 to 8.33 | 1.79 | 0.50 | 0.876 | N 87% |
| 77 | 7.54 to 8.44 | 1.72 | 0.42 | 0.873 | N 86% |
| 78 | 7.55 to 8.48 | 1.60 | 0.35 | 0.871 | N 81% |
| 79 | 7.62 to 8.55 | 1.57 | 0.33 | 0.870 | N 80% |
| 80 | 7.67 to 8.68 | 1.38 | 0.37 | 0.866 | N 80% |
| 81 | 8.48 to 9.11 | 1.08 | 0.38 | 0.849 | N 76% |
| 82 | 8.77 to 9.23 | 1.25 | 0.35 | 0.844 | N 76% |
| 83 | 8.86 to 9.28 | 1.24 | 0.33 | 0.842 | N 76% |
| 84 | 8.91 to 9.35 | 1.25 | 0.27 | 0.840 | N 75% |
| 85 | 9.09 to 9.70 | 1.20 | 0.26 | 0.835 | N 76% |
| 86 | 9.12 to 10.21 | 1.21 | 0.20 | 0.831 | N 76% |
| 87 | 9.14 to 10.36 | 1.21 | 0.22 | 0.828 | N 76% |
| 88 | 9.14 to 10.46 | 1.15 | 0.21 | 0.825 | N 75% |
| 89 | 9.69 to 11.44 | 0.46 | 0.36 | 0.794 | N 82% |
| 90 | 9.75 to 12.06 | 0.55 | 0.26 | 0.787 | N 82% |
| 91 | 9.78 to 12.06 | 0.48 | 0.24 | 0.786 | N 82% |
| 92 | 9.81 to 12.12 | 0.47 | 0.29 | 0.784 | N 83% |
| 93 | 9.84 to 12.13 | 0.56 | 0.33 | 0.782 | N 82% |
| 94 | 9.86 to 12.22 | 0.66 | 0.32 | 0.779 | N 80% |
| 95 | 10.05 to 12.31 | 0.74 | 0.31 | 0.774 | N 78% |
| 96 | 10.26 to 12.68 | 0.55 | 0.47 | 0.768 | N 78% |
| 97 | 16.10 to 17.32 | 0.83 | 0.03 | 0.568 | H 93% |
| 98 | 16.55 to 17.36 | 0.86 | 0.03 | 0.557 | H 94% |
| 99 | 16.86 to 17.98 | 0.81 | 0.03 | 0.543 | H 93% |
| 100 | 16.86 to 17.98 | 0.81 | 0.03 | 0.542 | H 93% |
| 101 | 16.87 to 17.99 | 0.82 | 0.03 | 0.541 | H 93% |
| 102 | 17.15 to 18.00 | 0.79 | 0.04 | 0.534 | H 93% |
| 103 | 17.15 to 18.01 | 0.79 | 0.04 | 0.533 | H 93% |
| 104 | 17.16 to 18.06 | 0.80 | 0.04 | 0.532 | H 93% |
| 105 | 18.56 to 19.06 | 1.39 | 0.07 | 0.495 | H 93% |
| 106 | 18.57 to 19.08 | 1.34 | 0.04 | 0.494 | H 93% |
| 107 | 18.57 to 19.09 | 1.34 | 0.05 | 0.493 | H 93% |
| 108 | 18.58 to 19.10 | 1.34 | 0.07 | 0.492 | H 93% |
| 109 | 18.59 to 19.34 | 1.30 | 0.04 | 0.489 | H 94% |
| 110 | 18.59 to 19.41 | 1.29 | 0.04 | 0.488 | H 94% |
| 111 | 18.60 to 19.43 | 1.29 | 0.04 | 0.488 | H 94% |
| 112 | 18.63 to 19.60 | 1.48 | 0.05 | 0.484 | H 93% |
| 113 | 98.20 to 98.26 | 0.06 | 0.00 | 0.000 | H 93% |
| 114 | 98.20 to 98.26 | 0.06 | 0.00 | 0.000 | H 93% |
| 115 | 98.20 to 98.27 | 0.06 | 0.00 | 0.000 | H 93% |
| 116 | 98.21 to 98.27 | 0.06 | 0.00 | 0.000 | H 93% |
| 117 | 98.21 to 98.27 | 0.06 | 0.00 | 0.000 | H 93% |
| 118 | 98.22 to 98.27 | 0.06 | 0.00 | 0.000 | H 93% |
| 119 | 98.76 to 98.81 | 0.04 | 0.00 | 0.000 | H 93% |
| 120 | 98.77 to 98.86 | 0.04 | 0.00 | 0.000 | H 93% |

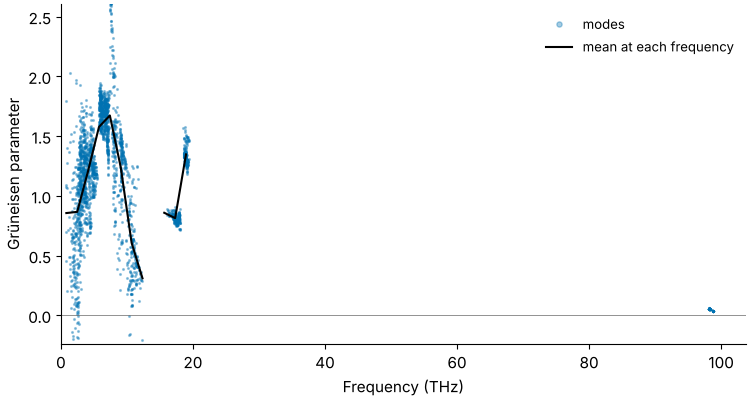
The volume Grüneisen parameters of 2,500 modes of S5 picked at random from the mesh, of which 20 lie outside the plot. A positive one softens as the crystal swells. Modes with a negative one hold 1.4% of the heat capacity at 300 K.

#### Expansion to first order

Warming at a fixed cell builds up a thermal pressure, positive in compression, whose slope with temperature is Σ c·γᵢ/V over the modes, where c is a mode's heat capacity. Letting the cell yield turns that into α = S·Σ c·γ/V. At 300 K, Cv = 2.4217 k per atom and V = 19.127 Å³ per atom, so Cv/V = 1.7480 MPa/K.

| Direction | γ, weighted by heat capacity | Thermal pressure's slope (MPa/K) | α (10⁻⁶/K) |
| --- | --- | --- | --- |
| xx | 0.861 | 1.506 | 8.03 |
| yy | 1.401 | 2.449 | 13.98 |
| zz | 1.384 | 2.419 | 15.57 |
| yz | 0.000 | 0.000 | 0.00 |
| xz | 0.019 | 0.033 | 3.92 |
| xy | 0.000 | 0.000 | 0.00 |

The first three add up to a volume coefficient of 37.6×10⁻⁶/K, and the shears are engineering strains. The tensor's principal values are 7.5, 14.0, 16.0×10⁻⁶/K. Zero-point motion alone swells the static cell by 0.83% in volume. The heat capacity at constant pressure adds T·V·α·C·α, which is 0.0350 k per atom at 300 K.

| T (K) | γ = αBV/Cv | α along a (10⁻⁶/K) | along b | along c | α volume | Volume over the static one (%) | Cp (J/(K mol of atoms)) |
| --- | --- | --- | --- | --- | --- | --- | --- |
| 30 | 0.866 | 0.64 | 1.21 | 0.64 | 2.49 | 0.829 | 1.804 |
| 40 | 0.937 | 1.20 | 2.32 | 1.50 | 5.03 | 0.833 | 3.364 |
| 50 | 0.998 | 1.90 | 3.49 | 2.53 | 7.93 | 0.840 | 4.980 |
| 75 | 1.098 | 3.64 | 6.31 | 5.20 | 15.16 | 0.869 | 8.658 |
| 100 | 1.142 | 4.87 | 8.60 | 7.50 | 21.00 | 0.914 | 11.547 |
| 125 | 1.159 | 5.68 | 10.28 | 9.34 | 25.32 | 0.972 | 13.734 |
| 150 | 1.166 | 6.24 | 11.45 | 10.81 | 28.54 | 1.040 | 15.414 |
| 200 | 1.170 | 7.04 | 12.85 | 12.99 | 32.94 | 1.194 | 17.789 |
| 250 | 1.169 | 7.61 | 13.57 | 14.46 | 35.72 | 1.367 | 19.351 |
| 300 | 1.169 | 8.02 | 13.98 | 15.47 | 37.57 | 1.550 | 20.426 |
| 350 | 1.168 | 8.33 | 14.22 | 16.18 | 38.85 | 1.741 | 21.194 |
| 400 | 1.168 | 8.56 | 14.39 | 16.69 | 39.77 | 1.938 | 21.764 |
| 450 | 1.167 | 8.74 | 14.50 | 17.07 | 40.44 | 2.139 | 22.202 |
| 500 | 1.167 | 8.88 | 14.57 | 17.35 | 40.94 | 2.342 | 22.553 |
| 600 | 1.165 | 9.07 | 14.68 | 17.74 | 41.63 | 2.755 | 23.094 |
| 700 | 1.162 | 9.20 | 14.73 | 17.99 | 42.07 | 3.174 | 23.516 |
| 800 | 1.159 | 9.30 | 14.77 | 18.14 | 42.37 | 3.596 | 23.879 |
| 900 | 1.155 | 9.38 | 14.79 | 18.25 | 42.58 | 4.021 | 24.207 |
| 1000 | 1.151 | 9.45 | 14.81 | 18.33 | 42.74 | 4.448 | 24.513 |

Under 30 K the mesh is too coarse for the few modes that count.

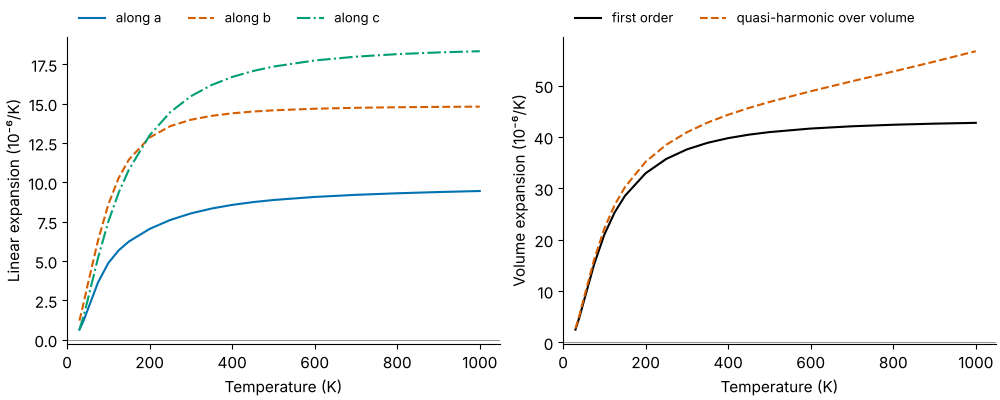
The coefficients of thermal expansion of S5, along the conventional cell's axes to first order (left) and of its volume (right). The quasi-harmonic curve ends where its least free energy leaves the volumes in the fit, or at 1,000 K.

#### The quasi-harmonic approximation over volume

At each of these volumes the cell's shape and the atoms were relaxed in the static potential, and the phonons were calculated again. Energies are in meV per atom, the static one being measured from the static minimum.

| Change (%) | Volume (Å³/atom) | Static energy | Static pressure (GPa) | Lowest mode (THz) | Mean (THz) | Phonons' free energy at 0 K | 300 K | 600 K | 900 K | In the fit |
| --- | --- | --- | --- | --- | --- | --- | --- | --- | --- | --- |
| −3.5 | 18.458 | 4.24 | 2.098 | 0.17 | 13.846 | 85.89 | 47.86 | −55.03 | −193.85 | yes |
| −2.0 | 18.745 | 1.35 | 1.149 | 0.18 | 13.707 | 85.03 | 46.33 | −57.72 | −197.75 | yes |
| −1.0 | 18.936 | 0.33 | 0.559 | 0.18 | 13.616 | 84.47 | 45.31 | −59.52 | −200.39 | yes |
| 0.0 | 19.127 | 0.00 | 0.000 | 0.18 | 13.529 | 83.93 | 44.31 | −61.29 | −202.96 | yes |
| 1.0 | 19.318 | 0.32 | −0.530 | 0.18 | 13.443 | 83.40 | 43.30 | −63.10 | −205.61 | yes |
| 2.0 | 19.510 | 1.25 | −1.029 | 0.17 | 13.357 | 82.86 | 42.21 | −65.06 | −208.48 | yes |
| 3.5 | 19.797 | 3.73 | −1.723 | 0.18 | 13.245 | 82.16 | 40.92 | −67.36 | −211.83 | yes |
| 5.0 | 20.084 | 7.40 | −2.376 | 0.19 | 13.124 | 81.42 | 39.38 | −70.14 | −215.91 | yes |
| 7.0 | 20.466 | 14.02 | −3.147 | 0.18 | 12.970 | 80.46 | 37.28 | −73.99 | −221.57 | yes |
| 9.5 | 20.944 | 24.70 | −3.993 | 0.15 | 12.801 | 79.41 | 34.90 | −78.38 | −228.03 | yes |

The static energy is fitted by a third-order Birch–Murnaghan curve, which gives the calculated pressures within 0.01 GPa, and the phonons' free energy by a parabola, which misses it at 300 K by at most 0.104 meV per atom. Their sum F is least at the equilibrium volume. There B = V·∂²F/∂V², α = (∂s/∂V)/B with s the entropy, and Cp = Cv + T·V·B·α².

| T (K) | Volume (Å³/atom) | B (GPa) | α volume (10⁻⁶/K) | The same to first order | Cp (J/(K mol of atoms)) |
| --- | --- | --- | --- | --- | --- |
| 0 | 19.2858 | 53.4 | 0.0 | 0.0 | 0.000 |
| 50 | 19.2883 | 53.3 | 8.5 | 7.9 | 5.060 |
| 75 | 19.2939 | 53.1 | 16.1 | 15.2 | 8.769 |
| 100 | 19.3032 | 52.9 | 22.2 | 21.0 | 11.663 |
| 125 | 19.3150 | 52.7 | 26.8 | 25.3 | 13.848 |
| 150 | 19.3293 | 52.4 | 30.2 | 28.5 | 15.523 |
| 200 | 19.3610 | 51.9 | 35.2 | 32.9 | 17.892 |
| 250 | 19.3964 | 51.3 | 38.5 | 35.7 | 19.449 |
| 300 | 19.4350 | 50.7 | 40.9 | 37.6 | 20.522 |
| 350 | 19.4760 | 50.1 | 42.8 | 38.9 | 21.290 |
| 400 | 19.5183 | 49.5 | 44.3 | 39.8 | 21.862 |
| 450 | 19.5624 | 48.9 | 45.6 | 40.4 | 22.307 |
| 500 | 19.6078 | 48.3 | 46.8 | 40.9 | 22.668 |
| 600 | 19.7017 | 47.0 | 48.9 | 41.6 | 23.238 |
| 700 | 19.8005 | 45.8 | 50.8 | 42.1 | 23.705 |
| 800 | 19.9031 | 44.5 | 52.7 | 42.4 | 24.128 |
| 900 | 20.0100 | 43.2 | 54.7 | 42.6 | 24.534 |
| 1000 | 20.1219 | 41.9 | 56.7 | 42.7 | 24.935 |

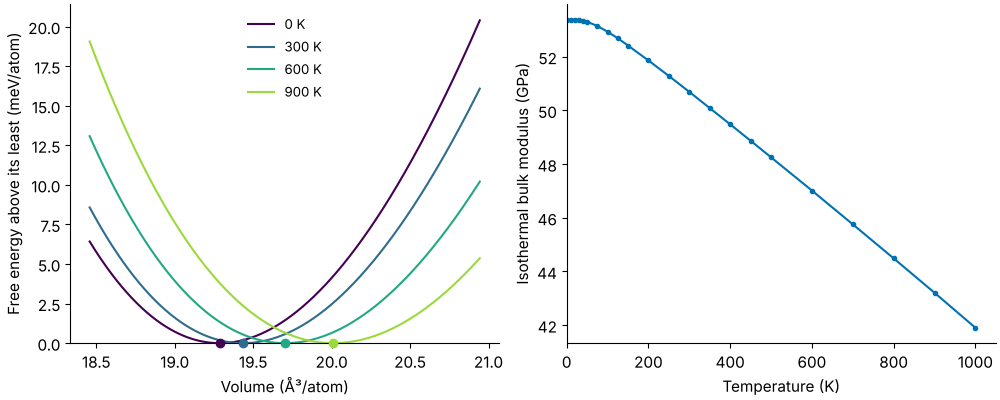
The fitted quasi-harmonic free energy of S5 against volume, each curve measured from its own lowest value, with a dot on each minimum that lies inside the range (left). The bulk modulus is the curvature at the minimum (right).

#### Error bars

The first-order calculation was repeated with a supercell of 320 atoms, a mesh of 12×8×2 and strains of ±1.0%. Its lowest mode is 0.21 THz. At 300 K the two runs give the following.

| Run | α along a (10⁻⁶/K) | along b | along c | α volume | γ = αBV/Cv | Static B (GPa) | Cp (J/(K mol of atoms)) | Entropy (J/(K mol of atoms)) |
| --- | --- | --- | --- | --- | --- | --- | --- | --- |
| Main | 8.02 | 13.98 | 15.47 | 37.57 | 1.17 | 54.38 | 20.43 | 25.81 |
| Repeated | 9.14 | 13.90 | 15.07 | 38.21 | 1.19 | 54.32 | 20.43 | 25.84 |

The fit over volume was repeated without an outer volume.

| Fit | B (GPa) | α volume (10⁻⁶/K) |
| --- | --- | --- |
| All volumes | 50.69 | 40.91 |
| Without the smallest | 50.67 | 40.81 |
| Without the largest | 50.62 | 40.99 |

| Value | Source | Arithmetic | Change |
| --- | --- | --- | --- |
| Volume expansion, first order (10⁻⁶/K) | supercell, mesh and strain | 38.21 − 37.57 | 0.64 |
| Volume expansion, first order (10⁻⁶/K) | the two theories | 40.91 − 37.57 | 3.34 |
| Volume expansion, quasi-harmonic over volume (10⁻⁶/K) | the two theories | 37.57 − 40.91 | −3.34 |
| Volume expansion, quasi-harmonic over volume (10⁻⁶/K) | the fit's range | 40.81 − 40.91 | −0.10 |
| Grüneisen parameter, αBV/Cv | supercell, mesh and strain | 1.19 − 1.17 | 0.02 |
| Grüneisen parameter, αBV/Cv | the two theories | 3.34 × 0.0311, which is BV/Cv in 10⁶ K | 0.10 |
| Cp (J/(K mol of atoms)) | supercell, mesh and strain | 20.43 − 20.43 | 0.00 |
| Cp (J/(K mol of atoms)) | the expansion's bar | 2 × 3.40/37.57 × 0.29, which is Cp − Cv | 0.05 |
| Vibrational entropy (J/(K mol of atoms)) | supercell, mesh and strain | 25.84 − 25.81 | 0.03 |
| Static bulk modulus (GPa) | supercell, mesh and strain | 54.32 − 54.38 | −0.06 |
| Bulk modulus, quasi-harmonic over volume (GPa) | the fit's range | 50.62 − 50.69 | −0.07 |

A value's bar is the root of the sum of the squares of its changes, and at least one in the last place that is printed.

### The polymorph's values

| At 300 K | Value | Error bar | The bar covers |
| --- | --- | --- | --- |
| Volume expansion, first order (10⁻⁶/K) | 37.6 | ±3.4 | supercell, mesh and strain; the two theories |
| Volume expansion, quasi-harmonic over volume (10⁻⁶/K) | 40.9 | ±3.3 | the two theories; the fit's range |
| Grüneisen parameter, αBV/Cv | 1.17 | ±0.10 | supercell, mesh and strain; the two theories |
| Cp (J/(K mol of atoms)) | 20.43 | ±0.05 | supercell, mesh and strain; the expansion's bar |
| Vibrational entropy (J/(K mol of atoms)) | 25.81 | ±0.03 | supercell, mesh and strain |
| Static bulk modulus (GPa) | 54.4 | ±0.1 | supercell, mesh and strain |
| Bulk modulus, quasi-harmonic over volume (GPa) | 50.7 | ±0.1 | the fit's range |
| Cp (J/(g K)) | 0.459 | ±0.001 | supercell, mesh and strain; the expansion's bar |
| Debye temperature of the hot limit, from the mean square frequency (K) | 1663 | not calculated | nothing |

The linear expansion of S5 at 300 K, to first order and in 10⁻⁶/K, is:

| Run | Along a | Along b | Along c | Least principal value | Middle | Greatest |
| --- | --- | --- | --- | --- | --- | --- |
| Main | 8.0 | 14.0 | 15.5 | 7.5 | 14.0 | 16.0 |
| Repeated with other settings | 9.1 | 13.9 | 15.1 | 8.5 | 13.9 | 15.9 |

As a test, six supercells were drawn from the harmonic phonons' own distribution of displacements, with zero-point motion. This is the rms force that the harmonic constants miss in them, as a share of the whole, at the first of 100, 300 and 600 K where it passes 40%. A large share need not shift an element's mean frequency much.

| T (K) | All atoms of S5 | H | N | S | Sr |
| --- | --- | --- | --- | --- | --- |
| 100 | 51% | 52% | 52% | 13% | 24% |

No bar covers anharmonicity beyond the quasi-harmonic level or the functional's error. In S5 51% of the rms force at 100 K isn't harmonic, so its values at that temperature and above are rough. No separate long-range electric term is added to the phonons, so the splitting of longitudinal from transverse optical modes is missing at Γ and rough near it. Values above room temperature assume that the phase survives.

## Inelastic neutron scattering of polymorph S5

The phonons here are calculated in the learned interatomic potential that was used for the structure search.

A neutron that creates a phonon loses that phonon's energy, so the scattering at each momentum transfer Q maps the spectrum. For one mode of angular frequency ω and eigenvector e, the strength is |Σ b·exp(−Q·U·Q/2)·(Q·e)/√m|²·(n + 1)·ħ/(2ω). Σ runs over the primitive cell's N atoms, b is the natural element's coherent scattering length in pymatgen's table, U the atom's mean square displacement, m its mass and n the mode's occupation. The dynamical matrix is taken at Q with the atoms' positions in its phases, so e already holds the phase factor through which the atoms interfere. S(Q, E) is the sum of the strengths in an energy bin, averaged over the directions of Q, and divided by N and by the bin's width. Modes under 0.1 THz are left out.

### Polymorph S5

The phonons are the learned potential's, from a supercell of 560 atoms. In each of 40 shells of Q, 0.25 1/Å thick, 100 vectors were drawn at random. The table gives S(Q, E) in thousandths of fm² per meV and atom, averaged over ranges of Q in 1/Å. Empty rows are skipped. Below the optical modes the scattering comes from few of the vectors, and is the least sure. Warming fills the low modes, but its thermal factor also weakens every one-phonon line, so the warm spectrum can lie under the cold one at high energies.

| Energy (meV) | 20 K, Q 0 to 2 | 20 K, Q 2 to 4 | 20 K, Q 4 to 6 | 20 K, Q 6 to 8 | 20 K, Q 8 to 10 | 300 K, Q 2 to 10 |
| --- | --- | --- | --- | --- | --- | --- |
| 0.0 to 2.6 | 0.2 | 1.9 | 18.5 | 15.3 | 60.0 | 163.8 |
| 2.6 to 5.2 | 0.4 | 7.1 | 23.3 | 25.1 | 53.0 | 119.2 |
| 5.2 to 7.8 | 1.3 | 22.7 | 48.6 | 80.3 | 115.5 | 202.4 |
| 7.8 to 10.4 | 2.7 | 32.4 | 79.3 | 126.3 | 194.6 | 248.0 |
| 10.4 to 13.0 | 4.5 | 47.5 | 111.3 | 188.0 | 294.4 | 304.2 |
| 13.0 to 15.6 | 4.4 | 32.6 | 80.6 | 149.1 | 226.6 | 197.2 |
| 15.6 to 18.1 | 2.8 | 18.3 | 45.1 | 87.0 | 129.1 | 100.2 |
| 18.1 to 20.7 | 3.0 | 17.7 | 43.7 | 76.9 | 118.1 | 84.0 |
| 20.7 to 23.3 | 1.0 | 6.1 | 16.0 | 25.3 | 44.0 | 27.9 |
| 23.3 to 25.9 | 2.1 | 12.8 | 32.5 | 55.7 | 81.8 | 52.1 |
| 25.9 to 28.5 | 2.1 | 14.4 | 34.3 | 61.9 | 90.3 | 54.5 |
| 28.5 to 31.1 | 2.9 | 20.8 | 54.3 | 92.3 | 122.1 | 76.2 |
| 31.1 to 33.7 | 6.6 | 55.7 | 146.6 | 252.5 | 344.8 | 198.9 |
| 33.7 to 36.3 | 2.7 | 24.5 | 66.0 | 108.7 | 151.2 | 84.4 |
| 36.3 to 38.9 | 5.3 | 53.0 | 141.5 | 200.2 | 313.2 | 163.8 |
| 38.9 to 41.5 | 1.2 | 16.3 | 40.7 | 63.6 | 89.2 | 47.4 |
| 41.5 to 44.1 | 2.5 | 25.2 | 68.5 | 81.0 | 137.0 | 67.6 |
| 44.1 to 46.7 | 3.0 | 27.6 | 66.4 | 82.3 | 149.0 | 68.5 |
| 46.7 to 49.3 | 1.0 | 13.0 | 24.5 | 37.1 | 61.4 | 28.2 |
| 49.3 to 51.9 | 0.4 | 3.9 | 6.7 | 12.0 | 17.5 | 8.2 |
| 51.9 to 54.4 | 0.0 | 0.3 | 0.5 | 0.8 | 0.5 | 0.4 |
| 64.8 to 67.4 | 0.5 | 2.2 | 3.9 | 4.5 | 3.1 | 2.3 |
| 67.4 to 70.0 | 1.7 | 10.3 | 15.0 | 15.7 | 12.8 | 9.1 |
| 70.0 to 72.6 | 6.7 | 33.7 | 49.2 | 59.0 | 47.1 | 32.4 |
| 72.6 to 75.2 | 6.7 | 30.8 | 57.5 | 58.4 | 52.8 | 34.6 |
| 75.2 to 77.8 | 4.2 | 23.2 | 40.0 | 45.0 | 38.2 | 25.7 |
| 77.8 to 80.4 | 7.7 | 44.5 | 77.3 | 88.9 | 70.4 | 49.2 |
| 80.4 to 83.0 | 0.2 | 1.1 | 1.5 | 1.4 | 1.7 | 1.0 |
| 404.5 to 407.1 | 1.9 | 8.1 | 19.4 | 33.7 | 27.8 | 15.3 |
| 407.1 to 409.7 | 0.6 | 2.7 | 6.3 | 11.2 | 9.5 | 4.8 |

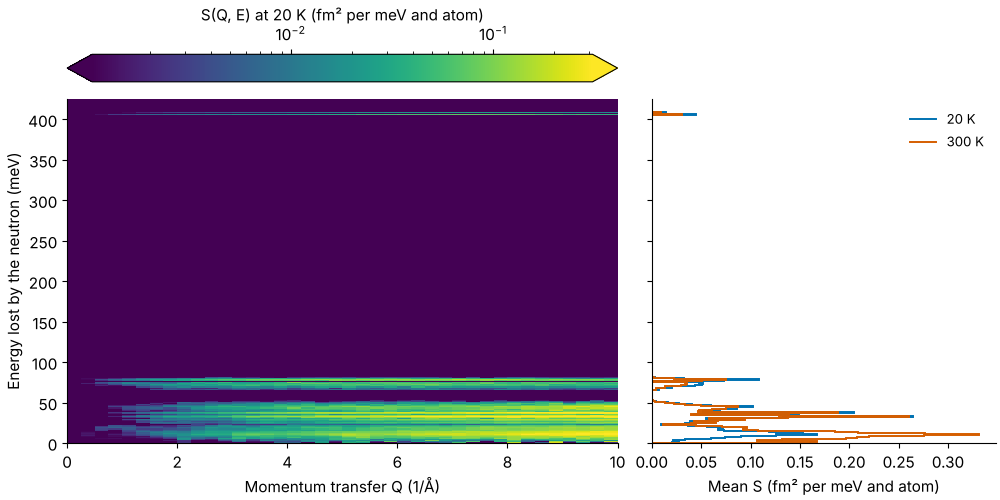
The coherent one-phonon scattering by a powder of S5 at 20 K (left, on a logarithmic scale), and its mean over Q from 2 to 10 1/Å at two temperatures (right). The speckle comes from sampling 100 vectors in each shell of Q.

These are the peaks of the mean spectrum at 20 K. A peak is a bin, 1.30 meV wide, that stands over three combined standard errors above the dip between it and any higher one. The search starts after the first bin that lies wholly above 0.1 THz, and at most the ten highest are listed.

| Energy (meV) | THz | S (fm² per meV and atom) | Standard error of S over ten batches of directions |
| --- | --- | --- | --- |
| 11.0 | 2.66 | 0.1677 | ±0.0034 |
| 18.8 | 4.55 | 0.0721 | ±0.0011 |
| 25.3 | 6.11 | 0.0573 | ±0.0008 |
| 29.2 | 7.05 | 0.0898 | ±0.0011 |
| 33.1 | 7.99 | 0.2647 | ±0.0060 |
| 38.2 | 9.25 | 0.2050 | ±0.0036 |
| 44.7 | 10.81 | 0.1025 | ±0.0032 |
| 73.2 | 17.71 | 0.0520 | ±0.0019 |
| 78.4 | 18.96 | 0.1083 | ±0.0013 |
| 406.4 | 98.27 | 0.0445 | ±0.0011 |

### Limits

As a test, six supercells were drawn from the harmonic phonons' own distribution of displacements, with zero-point motion. This is the rms force that the harmonic constants miss in them, as a share of the whole, at the first of 100, 300 and 600 K where it passes 40%. A large share need not shift an element's mean frequency much.

| T (K) | All atoms of S5 | H | N | S | Sr |
| --- | --- | --- | --- | --- | --- |
| 100 | 51% | 52% | 52% | 13% | 24% |

The bars cover the sampling alone. Incoherent scattering, absorption, scattering by several phonons and the modes' widths are left out, as is which Q and E an instrument can reach. In S5 51% of the rms force at 100 K isn't harmonic, so its values at that temperature and above are rough. No separate long-range electric term is added to the phonons, so the splitting of longitudinal from transverse optical modes is missing at Γ and rough near it. Ordinary hydrogen scatters mostly incoherently, so a measured spectrum would follow its own motion instead.

## Powder patterns and thermal motion of polymorph S5

DFT here is VASP in r²SCAN+rVV10.

The phonons here are calculated in the learned interatomic potential that was used for the structure search.

A powder pattern is how a laboratory would recognise the phase. The lines' places follow from the cell by Bragg's law, λ = 2d sin θ, and their strengths from the structure factor F = Σ f·exp(−2π² g·U·g)·exp(2πi g·r), summed over the atoms. Here g is the reciprocal vector of length 1/d, r an atom's place, U its tensor of mean square displacements, and f its scattering strength. For X-rays f starts at the atomic number and falls with sin θ/λ, and for neutrons it's a fixed length, which doesn't grow with the atomic number. Both come from standard tables for neutral, natural atoms. The wavelength is set to λ = 1.5406 Å (copper Kα₁) throughout.

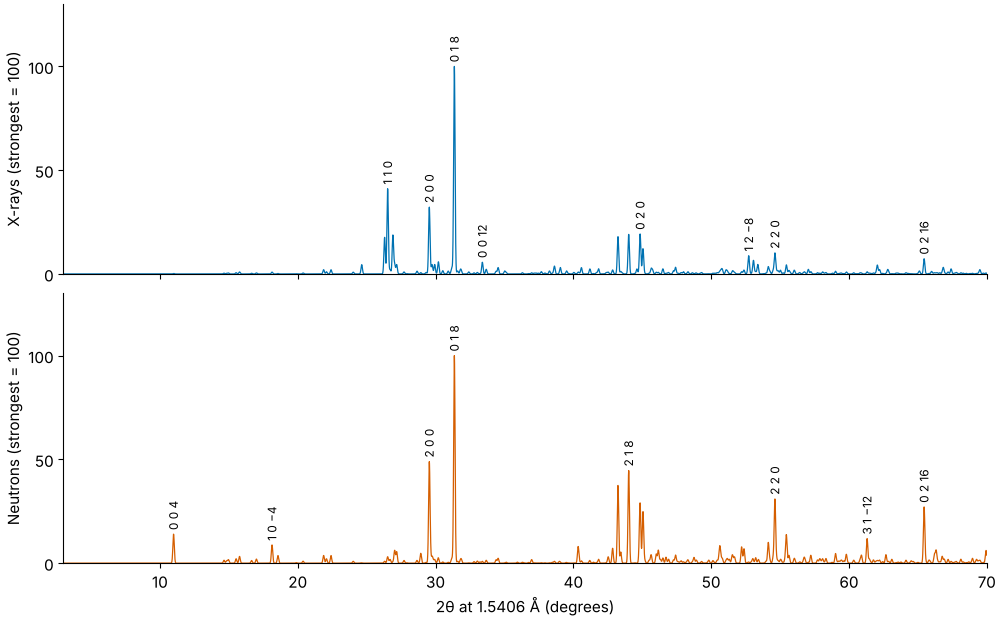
The calculated powder pattern of S5, for X-rays (top) and neutrons (bottom). Lines are given a full width of 0.12°, and some strong peaks are labelled, in the conventional cell of S5, by the reflection that adds the most at their top.

### Polymorph S5

DFT's static cell, in Pm, has a = 6.017, b = 4.021 and c = 31.973 Å, with α = 90.0°, β = 91.5° and γ = 90.0°. The thermal strain comes from the learned potential's phonons in twelve strained cells. To first order it is the elastic compliance times Σ E·γ/V, where E is a mode's energy with its zero-point part, γ its Grüneisen tensor and V the volume. At 300 K that gives 0.44%, 0.45% and 0.65% along a, b and c. The cell then has a = 6.044, b = 4.039 and c = 32.180 Å, with α = 90.0°, β = 91.4° and γ = 90.0°, which is 1.6% larger in volume. The fractional coordinates are left as DFT's.

#### Thermal motion

An atom of mass m has U = Σ E·e·e*/(m·ω²), averaged over the mesh's wave vectors and summed over the branches, where E is a mode's energy with its zero-point part and e the atom's part of its eigenvector. These come from the learned potential's harmonic phonons, on a mesh of 18×12×2. A finite mesh misses a little of the longest waves' motion. At 300 K the distinct sites have the following, in Å², with B = 8π²U for the mean.

| Element and Wyckoff letter | x | y | z | Least U | Middle | Greatest | Mean U | B |
| --- | --- | --- | --- | --- | --- | --- | --- | --- |
| H b | 0.4417 | 0.5000 | 0.1722 | 0.0145 | 0.0410 | 0.0454 | 0.0336 | 2.66 |
| H b | 0.3349 | 0.5000 | 0.4231 | 0.0153 | 0.0433 | 0.0487 | 0.0358 | 2.83 |
| H a | 0.9285 | 0.0000 | 0.0800 | 0.0143 | 0.0410 | 0.0454 | 0.0336 | 2.65 |
| H a | 0.6400 | 0.0000 | 0.3298 | 0.0154 | 0.0432 | 0.0488 | 0.0358 | 2.83 |
| H b | 0.3755 | 0.5000 | 0.6731 | 0.0144 | 0.0410 | 0.0454 | 0.0336 | 2.65 |
| H b | 0.0801 | 0.5000 | 0.9225 | 0.0142 | 0.0410 | 0.0453 | 0.0335 | 2.65 |
| H a | 0.8619 | 0.0000 | 0.5807 | 0.0142 | 0.0412 | 0.0452 | 0.0336 | 2.65 |
| H a | 0.5685 | 0.0000 | 0.8303 | 0.0143 | 0.0410 | 0.0452 | 0.0335 | 2.65 |
| N b | 0.2821 | 0.5000 | 0.1592 | 0.0100 | 0.0101 | 0.0114 | 0.0105 | 0.83 |
| N b | 0.1752 | 0.5000 | 0.4104 | 0.0100 | 0.0102 | 0.0132 | 0.0111 | 0.88 |
| N a | 0.7728 | 0.0000 | 0.0930 | 0.0099 | 0.0101 | 0.0115 | 0.0105 | 0.83 |
| N a | 0.7994 | 0.0000 | 0.3427 | 0.0100 | 0.0102 | 0.0132 | 0.0111 | 0.88 |
| N b | 0.2160 | 0.5000 | 0.6601 | 0.0100 | 0.0101 | 0.0113 | 0.0105 | 0.83 |
| N b | 0.2361 | 0.5000 | 0.9096 | 0.0099 | 0.0101 | 0.0114 | 0.0105 | 0.83 |
| N a | 0.7065 | 0.0000 | 0.5938 | 0.0098 | 0.0101 | 0.0116 | 0.0105 | 0.83 |
| N a | 0.7278 | 0.0000 | 0.8434 | 0.0100 | 0.0100 | 0.0113 | 0.0105 | 0.83 |
| S a | 0.6794 | 0.0000 | 0.4657 | 0.0076 | 0.0089 | 0.0103 | 0.0089 | 0.71 |
| S a | 0.7832 | 0.0000 | 0.2144 | 0.0079 | 0.0091 | 0.0100 | 0.0090 | 0.71 |
| S b | 0.2952 | 0.5000 | 0.2873 | 0.0076 | 0.0090 | 0.0104 | 0.0090 | 0.71 |
| S b | 0.2583 | 0.5000 | 0.0378 | 0.0081 | 0.0090 | 0.0096 | 0.0089 | 0.70 |
| S a | 0.7499 | 0.0000 | 0.9648 | 0.0080 | 0.0090 | 0.0097 | 0.0089 | 0.70 |
| S a | 0.7164 | 0.0000 | 0.7152 | 0.0079 | 0.0090 | 0.0098 | 0.0089 | 0.70 |
| S b | 0.2278 | 0.5000 | 0.7883 | 0.0079 | 0.0090 | 0.0098 | 0.0089 | 0.70 |
| S b | 0.1908 | 0.5000 | 0.5387 | 0.0082 | 0.0090 | 0.0096 | 0.0089 | 0.71 |
| Sr b | 0.7604 | 0.5000 | 0.0341 | 0.0076 | 0.0088 | 0.0093 | 0.0086 | 0.68 |
| Sr a | 0.1839 | 0.0000 | 0.4692 | 0.0079 | 0.0092 | 0.0095 | 0.0089 | 0.70 |
| Sr a | 0.2863 | 0.0000 | 0.2181 | 0.0079 | 0.0087 | 0.0094 | 0.0086 | 0.68 |
| Sr b | 0.7911 | 0.5000 | 0.2839 | 0.0080 | 0.0091 | 0.0095 | 0.0089 | 0.70 |
| Sr b | 0.7706 | 0.5000 | 0.3994 | 0.0077 | 0.0078 | 0.0119 | 0.0092 | 0.72 |
| Sr b | 0.8780 | 0.5000 | 0.1480 | 0.0076 | 0.0078 | 0.0103 | 0.0086 | 0.68 |
| Sr a | 0.2042 | 0.0000 | 0.3537 | 0.0077 | 0.0079 | 0.0119 | 0.0092 | 0.72 |
| Sr a | 0.3718 | 0.0000 | 0.1043 | 0.0074 | 0.0077 | 0.0104 | 0.0085 | 0.67 |
| Sr b | 0.6935 | 0.5000 | 0.5350 | 0.0075 | 0.0091 | 0.0093 | 0.0086 | 0.68 |
| Sr a | 0.2477 | 0.0000 | 0.9685 | 0.0076 | 0.0088 | 0.0093 | 0.0086 | 0.68 |
| Sr a | 0.2198 | 0.0000 | 0.7189 | 0.0078 | 0.0086 | 0.0093 | 0.0086 | 0.68 |
| Sr b | 0.7244 | 0.5000 | 0.7845 | 0.0078 | 0.0086 | 0.0093 | 0.0086 | 0.68 |
| Sr b | 0.6371 | 0.5000 | 0.8983 | 0.0074 | 0.0077 | 0.0103 | 0.0085 | 0.67 |
| Sr b | 0.8119 | 0.5000 | 0.6487 | 0.0076 | 0.0077 | 0.0101 | 0.0085 | 0.67 |
| Sr a | 0.1317 | 0.0000 | 0.8546 | 0.0076 | 0.0077 | 0.0101 | 0.0085 | 0.67 |
| Sr a | 0.3054 | 0.0000 | 0.6051 | 0.0074 | 0.0077 | 0.0104 | 0.0085 | 0.67 |

| T (K) | Mean U of H | Mean U of N | Mean U of S | Mean U of Sr |
| --- | --- | --- | --- | --- |
| 0 | 0.0234 | 0.0044 | 0.0028 | 0.0018 |
| 100 | 0.0250 | 0.0055 | 0.0039 | 0.0033 |
| 200 | 0.0288 | 0.0078 | 0.0063 | 0.0059 |
| 300 | 0.0341 | 0.0106 | 0.0089 | 0.0087 |
| 400 | 0.0405 | 0.0137 | 0.0117 | 0.0115 |
| 600 | 0.0547 | 0.0199 | 0.0172 | 0.0171 |
| 900 | 0.0776 | 0.0295 | 0.0257 | 0.0256 |

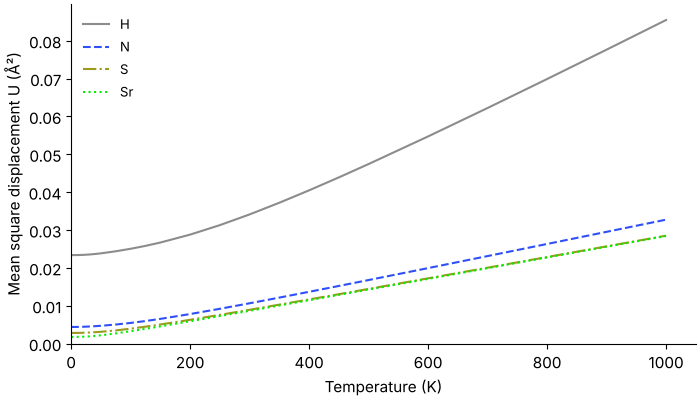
The harmonic mean square displacement along one direction in S5, averaged over directions and over each element's atoms. What remains at 0 K is zero-point motion.

#### The strongest X-ray line, worked through

For 0 1 8, d = 2.8497 Å, so 2θ = 31.37° and sin θ/λ = 0.1755 per Å. Each element's sum is over its atoms in the calculated cell of 40, and holds their phases and thermal factors.

| Element | f (electrons) | Sum, real part | Imaginary part |
| --- | --- | --- | --- |
| H | 0.64 | 0.384 | −5.232 |
| N | 4.96 | 0.593 | −7.740 |
| S | 11.80 | 0.577 | −7.533 |
| Sr | 31.05 | 1.128 | −14.793 |

Adding f times each sum gives |F| = 591.7 electrons. The line's strength is |F|² times the number of equivalent reflections, 4, times the Lorentz and polarisation factor (1 + cos²2θ)/(sin²θ·cos θ) = 24.6. Neutrons have the same form without the factor 1 + cos²2θ.

#### Lines

From 2θ = 3.1° to 70°, 159 distinct reflections reach 1% of the strongest for X-rays or for neutrons. These are the 150 strongest. Reflections that overlap are listed apart.

| h k l | d (Å) | 2θ (°) | Equivalents | X-ray F (electrons) | X-ray strength (strongest = 100) | Neutron F (fm) | Neutron strength (strongest = 100) |
| --- | --- | --- | --- | --- | --- | --- | --- |
| 0 0 4 | 8.0427 | 10.99 | 2 | 14.4 | 0.3 | 34.1 | 14.0 |
| 1 0 0 | 6.0418 | 14.65 | 2 | 23.3 | 0.4 | 14.4 | 1.4 |
| 1 0 −1 | 5.9640 | 14.84 | 2 | 21.0 | 0.3 | 13.1 | 1.1 |
| 1 0 1 | 5.9123 | 14.97 | 2 | 26.5 | 0.5 | 16.0 | 1.7 |
| 1 0 −2 | 5.7012 | 15.53 | 2 | 31.5 | 0.6 | 18.6 | 2.1 |
| 1 0 2 | 5.6118 | 15.78 | 2 | 40.6 | 1.0 | 23.5 | 3.3 |
| 1 0 −3 | 5.3187 | 16.65 | 2 | 24.9 | 0.3 | 15.5 | 1.3 |
| 1 0 3 | 5.2106 | 17.00 | 2 | 31.0 | 0.5 | 19.6 | 2.0 |
| 1 0 −4 | 4.8873 | 18.14 | 2 | 44.9 | 0.9 | 44.3 | 8.8 |
| 1 0 4 | 4.7759 | 18.56 | 2 | 23.4 | 0.2 | 29.2 | 3.7 |
| 1 0 −6 | 4.0590 | 21.88 | 2 | 82.5 | 2.1 | 34.5 | 3.7 |
| 0 0 8 | 4.0213 | 22.09 | 2 | 59.4 | 1.1 | 26.2 | 2.1 |
| 1 0 6 | 3.9634 | 22.41 | 2 | 84.4 | 2.1 | 35.1 | 3.7 |
| 0 1 4 | 3.6094 | 24.65 | 4 | 96.6 | 4.5 | 0.2 | 0.0 |
| 1 0 −8 | 3.3853 | 26.30 | 2 | 293.3 | 17.9 | 20.4 | 0.9 |
| 1 1 0 | 3.3578 | 26.52 | 4 | 319.1 | 41.6 | 26.7 | 3.1 |
| 1 1 1 | 3.3350 | 26.71 | 4 | 68.4 | 1.9 | 19.7 | 1.6 |
| 1 0 8 | 3.3112 | 26.90 | 2 | 308.5 | 18.9 | 16.6 | 0.6 |
| 1 1 −2 | 3.2957 | 27.03 | 4 | 107.2 | 4.5 | 38.4 | 6.1 |
| 1 1 2 | 3.2782 | 27.18 | 4 | 108.1 | 4.5 | 36.6 | 5.5 |
| 1 1 −3 | 3.2166 | 27.71 | 4 | 51.3 | 1.0 | 18.1 | 1.3 |
| 1 1 −4 | 3.1134 | 28.65 | 4 | 57.5 | 1.1 | 18.1 | 1.2 |
| 1 1 4 | 3.0840 | 28.93 | 4 | 43.7 | 0.7 | 36.1 | 4.8 |
| 2 0 0 | 3.0209 | 29.55 | 2 | 443.9 | 32.0 | 163.4 | 46.8 |
| 2 0 −1 | 3.0144 | 29.61 | 2 | 97.9 | 1.5 | 52.8 | 4.9 |
| 2 0 1 | 3.0010 | 29.75 | 2 | 167.4 | 4.5 | 40.9 | 2.9 |
| 1 1 −5 | 2.9932 | 29.83 | 4 | 25.5 | 0.2 | 19.0 | 1.2 |
| 2 0 −2 | 2.9820 | 29.94 | 2 | 170.7 | 4.6 | 31.6 | 1.7 |
| 2 0 2 | 2.9561 | 30.21 | 2 | 191.0 | 5.6 | 35.3 | 2.1 |
| 2 0 −3 | 2.9261 | 30.53 | 2 | 102.8 | 1.6 | 18.5 | 0.6 |
| 2 0 3 | 2.8897 | 30.92 | 2 | 97.6 | 1.4 | 15.9 | 0.4 |
| 1 0 −10 | 2.8683 | 31.16 | 2 | 106.3 | 1.6 | 28.7 | 1.3 |
| 1 1 −6 | 2.8630 | 31.22 | 4 | 78.0 | 1.8 | 21.2 | 1.4 |
| 2 0 −4 | 2.8506 | 31.36 | 2 | 99.4 | 1.4 | 10.9 | 0.2 |
| 0 1 8 | 2.8497 | 31.37 | 4 | 591.7 | 100.0 | 178.7 | 100.0 |
| 1 1 6 | 2.8289 | 31.60 | 4 | 71.4 | 1.4 | 17.0 | 0.9 |
| 1 0 10 | 2.8117 | 31.80 | 2 | 110.6 | 1.7 | 26.4 | 1.1 |
| 2 0 4 | 2.8059 | 31.87 | 2 | 97.7 | 1.3 | 33.4 | 1.7 |
| 0 0 12 | 2.6809 | 33.40 | 2 | 214.3 | 5.7 | 24.9 | 0.9 |
| 2 0 −6 | 2.6593 | 33.67 | 2 | 126.9 | 2.0 | 29.0 | 1.2 |
| 2 0 6 | 2.6053 | 34.39 | 2 | 101.9 | 1.2 | 34.6 | 1.6 |
| 1 1 −8 | 2.5945 | 34.54 | 4 | 115.8 | 3.1 | 29.9 | 2.3 |
| 1 1 8 | 2.5607 | 35.01 | 4 | 78.9 | 1.4 | 5.8 | 0.1 |
| 1 0 12 | 2.4290 | 36.98 | 2 | 70.9 | 0.5 | 35.7 | 1.5 |
| 2 1 3 | 2.3501 | 38.27 | 4 | 88.7 | 1.5 | 9.5 | 0.2 |
| 2 1 −4 | 2.3290 | 38.63 | 4 | 145.0 | 3.8 | 20.2 | 0.9 |
| 2 1 4 | 2.3044 | 39.06 | 4 | 131.4 | 3.1 | 8.0 | 0.1 |
| 2 1 −5 | 2.2788 | 39.51 | 4 | 87.9 | 1.3 | 5.4 | 0.1 |
| 0 1 12 | 2.2336 | 40.35 | 4 | 72.2 | 0.9 | 63.3 | 7.9 |
| 2 1 −6 | 2.2211 | 40.58 | 4 | 135.4 | 3.0 | 20.0 | 0.8 |
| 2 1 6 | 2.1893 | 41.20 | 4 | 121.8 | 2.3 | 21.0 | 0.8 |
| 2 1 −7 | 2.1578 | 41.83 | 4 | 129.0 | 2.5 | 31.8 | 1.9 |
| 2 1 7 | 2.1239 | 42.53 | 4 | 73.7 | 0.8 | 40.8 | 3.0 |
| 1 1 −12 | 2.1088 | 42.85 | 4 | 116.5 | 2.0 | 63.7 | 7.2 |
| 2 1 −8 | 2.0907 | 43.24 | 4 | 359.5 | 18.2 | 146.7 | 37.6 |
| 1 1 12 | 2.0815 | 43.44 | 4 | 92.0 | 1.2 | 55.7 | 5.4 |
| 2 1 8 | 2.0556 | 44.02 | 4 | 377.9 | 19.3 | 162.6 | 44.7 |
| 2 0 −12 | 2.0295 | 44.61 | 2 | 192.5 | 2.4 | 5.2 | 0.0 |
| 2 1 −9 | 2.0215 | 44.80 | 4 | 93.5 | 1.1 | 55.9 | 5.1 |
| 0 2 0 | 2.0195 | 44.85 | 2 | 538.1 | 18.8 | 177.0 | 25.6 |
| 0 0 16 | 2.0107 | 45.05 | 2 | 436.5 | 12.2 | 172.9 | 24.3 |
| 3 0 2 | 1.9924 | 45.49 | 2 | 74.8 | 0.4 | 40.2 | 1.3 |
| 2 1 9 | 1.9858 | 45.65 | 4 | 140.9 | 2.5 | 47.3 | 3.6 |
| 2 0 12 | 1.9817 | 45.75 | 2 | 171.6 | 1.8 | 4.4 | 0.0 |
| 3 0 3 | 1.9708 | 46.02 | 2 | 118.2 | 0.9 | 74.7 | 4.4 |
| 3 0 −4 | 1.9648 | 46.17 | 2 | 113.5 | 0.8 | 89.5 | 6.2 |
| 0 2 4 | 1.9587 | 46.32 | 4 | 12.1 | 0.0 | 34.5 | 1.8 |
| 2 1 −10 | 1.9516 | 46.50 | 4 | 144.4 | 2.5 | 40.3 | 2.5 |
| 3 0 4 | 1.9427 | 46.72 | 2 | 73.4 | 0.3 | 61.3 | 2.9 |
| 3 0 −5 | 1.9353 | 46.91 | 2 | 90.7 | 0.5 | 50.0 | 1.9 |
| 1 0 −16 | 1.9217 | 47.26 | 2 | 164.2 | 1.6 | 45.4 | 1.5 |
| 2 1 10 | 1.9159 | 47.41 | 4 | 167.5 | 3.2 | 49.1 | 3.6 |
| 1 2 −4 | 1.8664 | 48.75 | 4 | 33.7 | 0.1 | 43.9 | 2.7 |
| 1 2 4 | 1.8600 | 48.93 | 4 | 18.5 | 0.0 | 30.0 | 1.3 |
| 3 0 7 | 1.8285 | 49.83 | 2 | 30.3 | 0.0 | 45.4 | 1.4 |
| 3 0 −8 | 1.8183 | 50.13 | 2 | 71.9 | 0.3 | 40.8 | 1.1 |
| 1 2 −6 | 1.8080 | 50.43 | 4 | 65.9 | 0.4 | 30.3 | 1.2 |
| 3 1 0 | 1.8023 | 50.61 | 4 | 81.4 | 0.7 | 49.0 | 3.2 |
| 3 1 −1 | 1.8016 | 50.62 | 4 | 31.0 | 0.1 | 54.8 | 4.0 |
| 0 1 16 | 1.8000 | 50.68 | 4 | 86.0 | 0.7 | 31.9 | 1.4 |
| 1 2 6 | 1.7994 | 50.69 | 4 | 67.1 | 0.4 | 31.0 | 1.3 |
| 3 1 1 | 1.7973 | 50.76 | 4 | 118.2 | 1.4 | 23.4 | 0.7 |
| 3 1 −2 | 1.7954 | 50.81 | 4 | 125.5 | 1.5 | 37.3 | 1.8 |
| 3 1 2 | 1.7869 | 51.07 | 4 | 135.9 | 1.8 | 29.7 | 1.2 |
| 3 0 8 | 1.7837 | 51.17 | 2 | 94.9 | 0.4 | 44.8 | 1.3 |
| 2 1 12 | 1.7791 | 51.31 | 4 | 50.3 | 0.2 | 37.5 | 1.8 |
| 3 0 −9 | 1.7729 | 51.51 | 2 | 14.3 | 0.0 | 50.9 | 1.7 |
| 3 1 3 | 1.7712 | 51.56 | 4 | 118.3 | 1.3 | 44.1 | 2.5 |
| 3 1 −4 | 1.7668 | 51.70 | 4 | 82.6 | 0.6 | 46.6 | 2.8 |
| 3 1 4 | 1.7507 | 52.21 | 4 | 108.3 | 1.1 | 78.7 | 7.9 |
| 3 1 −5 | 1.7453 | 52.38 | 4 | 136.0 | 1.7 | 74.1 | 6.9 |
| 1 1 −16 | 1.7353 | 52.71 | 4 | 200.2 | 3.6 | 5.8 | 0.0 |
| 1 2 −8 | 1.7343 | 52.74 | 4 | 246.5 | 5.5 | 17.6 | 0.4 |
| 3 1 5 | 1.7259 | 53.02 | 4 | 69.1 | 0.4 | 31.2 | 1.2 |
| 1 2 8 | 1.7241 | 53.07 | 4 | 258.2 | 5.9 | 14.9 | 0.3 |
| 3 1 −6 | 1.7196 | 53.23 | 4 | 110.0 | 1.1 | 46.3 | 2.6 |
| 1 1 16 | 1.7150 | 53.38 | 4 | 221.4 | 4.3 | 9.3 | 0.1 |
| 2 1 13 | 1.7135 | 53.43 | 4 | 81.3 | 0.6 | 37.4 | 1.7 |
| 2 0 −16 | 1.6926 | 54.14 | 2 | 281.4 | 3.4 | 125.9 | 9.5 |
| 3 1 −7 | 1.6903 | 54.22 | 4 | 78.2 | 0.5 | 36.5 | 1.6 |
| 2 1 −14 | 1.6823 | 54.50 | 4 | 130.9 | 1.4 | 45.5 | 2.4 |
| 2 2 0 | 1.6789 | 54.62 | 4 | 338.5 | 9.5 | 155.1 | 28.3 |
| 2 2 −1 | 1.6778 | 54.66 | 4 | 73.1 | 0.4 | 48.7 | 2.8 |
| 2 2 1 | 1.6754 | 54.74 | 4 | 130.0 | 1.4 | 40.0 | 1.9 |
| 2 2 −2 | 1.6721 | 54.86 | 4 | 134.1 | 1.5 | 31.6 | 1.2 |
| 2 2 2 | 1.6675 | 55.03 | 4 | 149.9 | 1.8 | 35.6 | 1.5 |
| 3 1 −8 | 1.6580 | 55.37 | 4 | 32.1 | 0.1 | 39.1 | 1.8 |
| 2 0 16 | 1.6556 | 55.46 | 2 | 313.3 | 3.9 | 151.0 | 13.1 |
| 2 1 14 | 1.6503 | 55.65 | 4 | 121.4 | 1.2 | 51.8 | 3.1 |
| 2 0 −17 | 1.6213 | 56.73 | 2 | 92.6 | 0.3 | 53.7 | 1.6 |
| 0 2 12 | 1.6130 | 57.05 | 4 | 172.9 | 2.2 | 20.1 | 0.4 |
| 0 0 20 | 1.6085 | 57.23 | 2 | 74.6 | 0.2 | 71.9 | 2.8 |
| 2 2 6 | 1.5961 | 57.71 | 4 | 82.3 | 0.5 | 32.0 | 1.1 |
| 3 0 12 | 1.5920 | 57.88 | 2 | 99.8 | 0.4 | 61.3 | 2.0 |
| 2 0 17 | 1.5867 | 58.09 | 2 | 107.3 | 0.4 | 47.4 | 1.2 |
| 3 0 −13 | 1.5807 | 58.33 | 2 | 138.0 | 0.7 | 64.7 | 2.2 |
| 1 0 −20 | 1.5637 | 59.02 | 2 | 172.6 | 1.0 | 90.8 | 4.3 |
| 1 0 20 | 1.5452 | 59.80 | 2 | 154.1 | 0.8 | 88.7 | 4.0 |
| 3 0 −14 | 1.5329 | 60.33 | 2 | 125.4 | 0.5 | 46.6 | 1.1 |
| 2 0 18 | 1.5223 | 60.80 | 2 | 126.5 | 0.5 | 52.2 | 1.4 |
| 3 1 11 | 1.5198 | 60.91 | 4 | 71.1 | 0.3 | 59.0 | 3.5 |
| 3 1 −12 | 1.5108 | 61.31 | 4 | 95.1 | 0.6 | 82.4 | 6.7 |
| 4 0 −1 | 1.5105 | 61.32 | 2 | 55.2 | 0.1 | 64.2 | 2.0 |
| 4 0 0 | 1.5104 | 61.33 | 2 | 99.5 | 0.3 | 79.6 | 3.1 |
| 4 0 1 | 1.5071 | 61.48 | 2 | 91.0 | 0.3 | 51.5 | 1.3 |
| 0 1 20 | 1.4944 | 62.06 | 4 | 261.7 | 4.3 | 33.3 | 1.1 |
| 4 0 3 | 1.4908 | 62.22 | 2 | 215.9 | 1.4 | 46.6 | 1.0 |
| 3 1 12 | 1.4811 | 62.68 | 4 | 55.7 | 0.2 | 63.3 | 3.8 |
| 4 0 −5 | 1.4784 | 62.80 | 2 | 211.7 | 1.4 | 20.5 | 0.2 |
| 3 1 −13 | 1.4720 | 63.11 | 4 | 45.8 | 0.1 | 44.2 | 1.8 |
| 2 1 −18 | 1.4509 | 64.14 | 4 | 99.1 | 0.6 | 36.7 | 1.2 |
| 1 1 20 | 1.4432 | 64.52 | 4 | 50.7 | 0.1 | 34.2 | 1.1 |
| 2 2 −12 | 1.4315 | 65.11 | 4 | 160.2 | 1.4 | 3.9 | 0.0 |
| 0 2 16 | 1.4249 | 65.45 | 4 | 354.6 | 7.0 | 165.5 | 24.6 |
| 3 2 2 | 1.4183 | 65.79 | 4 | 61.7 | 0.2 | 37.3 | 1.2 |
| 2 2 12 | 1.4144 | 65.99 | 4 | 142.4 | 1.1 | 2.7 | 0.0 |
| 3 2 3 | 1.4104 | 66.21 | 4 | 97.2 | 0.5 | 69.0 | 4.2 |
| 3 2 −4 | 1.4082 | 66.32 | 4 | 92.7 | 0.5 | 82.3 | 6.0 |
| 3 2 4 | 1.4000 | 66.76 | 4 | 60.3 | 0.2 | 55.9 | 2.7 |
| 4 1 3 | 1.3985 | 66.84 | 4 | 182.5 | 1.8 | 12.6 | 0.1 |
| 3 2 −5 | 1.3973 | 66.91 | 4 | 75.3 | 0.3 | 46.0 | 1.8 |
| 1 2 −16 | 1.3921 | 67.19 | 4 | 134.7 | 1.0 | 45.8 | 1.8 |
| 4 1 −5 | 1.3883 | 67.40 | 4 | 175.5 | 1.6 | 28.0 | 0.7 |
| 4 1 −6 | 1.3756 | 68.11 | 4 | 78.5 | 0.3 | 37.0 | 1.2 |
| 4 1 −7 | 1.3608 | 68.95 | 4 | 69.6 | 0.2 | 42.7 | 1.5 |
| 3 2 7 | 1.3555 | 69.26 | 4 | 24.2 | 0.0 | 42.4 | 1.5 |
| 2 1 −20 | 1.3515 | 69.50 | 4 | 195.3 | 1.9 | 13.1 | 0.1 |
| 3 2 −8 | 1.3513 | 69.51 | 4 | 62.2 | 0.2 | 37.3 | 1.1 |
| 4 1 −8 | 1.3441 | 69.94 | 4 | 86.3 | 0.4 | 67.6 | 3.7 |
| 4 1 7 | 1.3437 | 69.96 | 4 | 51.7 | 0.1 | 56.0 | 2.6 |

### Limits

As a test, six supercells were drawn from the harmonic phonons' own distribution of displacements, with zero-point motion. This is the rms force that the harmonic constants miss in them, as a share of the whole, at the first of 100, 300 and 600 K where it passes 40%. A large share need not shift an element's mean frequency much.

| T (K) | All atoms of S5 | H | N | S | Sr |
| --- | --- | --- | --- | --- | --- |
| 100 | 51% | 52% | 52% | 13% | 24% |

Texture, absorption, anomalous scattering and diffuse scattering are left out. In S5 51% of the rms force at 100 K isn't harmonic, so its values at that temperature and above are rough. No separate long-range electric term is added to the phonons, so the splitting of longitudinal from transverse optical modes is missing at Γ and rough near it. Ordinary hydrogen gives neutrons a large incoherent background, and the deuteride's strengths would differ.

## Local structure and the atoms' vibrations of polymorph S5

The phonons here are calculated in the learned interatomic potential that was used for the structure search.

Total scattering and X-ray absorption fine structure see distances between atoms, blurred by vibration. Neighbours tend to move together, so the blur is less than their separate motions would give. For two atoms joined by the unit vector d, the mean square relative displacement is σ² = d·U₁·d + d·U₂·d − 2⟨(d·u₁)(d·u₂)⟩, where U is an atom's own mean square displacement and the last term is summed over all the phonons with their phases.

### Polymorph S5

The phonons are the learned potential's, from a supercell of 560 atoms and a mesh of 18×12×2 wave vectors. Distances are those of its static structure, with no thermal expansion.

#### Near contacts

Each row is a set of contacts that symmetry makes equal, in the first shell of its two elements. Two elements are listed if their shortest distance is within 1.25 times the larger of their nearest-neighbour distances. A shell ends at the widest gap in their distances that begins within 1.35 times the shortest. σ² is in Å². The last column is the share of the two atoms' separate motion at 300 K that their moving together removes.

| Pair | Length (Å) | In the primitive cell | σ² at 20 K | σ² at 100 K | σ² at 200 K | σ² at 300 K | σ² at 450 K | σ² at 600 K | Correlation |
| --- | --- | --- | --- | --- | --- | --- | --- | --- | --- |
| H–N | 1.033 | 1 | 0.0054 | 0.0054 | 0.0054 | 0.0054 | 0.0054 | 0.0055 | 81% |
| H–N | 1.033 | 1 | 0.0054 | 0.0054 | 0.0054 | 0.0054 | 0.0054 | 0.0055 | 81% |
| H–N | 1.034 | 1 | 0.0055 | 0.0055 | 0.0055 | 0.0055 | 0.0055 | 0.0055 | 79% |
| H–N | 1.034 | 1 | 0.0055 | 0.0055 | 0.0055 | 0.0055 | 0.0055 | 0.0055 | 79% |
| H–N | 1.034 | 1 | 0.0055 | 0.0055 | 0.0055 | 0.0055 | 0.0055 | 0.0055 | 79% |
| H–N | 1.034 | 1 | 0.0055 | 0.0055 | 0.0055 | 0.0055 | 0.0055 | 0.0055 | 78% |
| H–N | 1.034 | 1 | 0.0055 | 0.0055 | 0.0055 | 0.0055 | 0.0055 | 0.0055 | 79% |
| H–N | 1.034 | 1 | 0.0055 | 0.0055 | 0.0055 | 0.0055 | 0.0055 | 0.0055 | 79% |
| H–S | 3.145 | 2 | 0.0217 | 0.0238 | 0.0292 | 0.0363 | 0.0483 | 0.0611 | 4% |
| H–S | 3.145 | 2 | 0.0217 | 0.0238 | 0.0292 | 0.0363 | 0.0483 | 0.0611 | 4% |
| H–S | 3.146 | 2 | 0.0217 | 0.0238 | 0.0293 | 0.0364 | 0.0485 | 0.0614 | 5% |
| H–S | 3.146 | 2 | 0.0217 | 0.0238 | 0.0293 | 0.0363 | 0.0484 | 0.0612 | 4% |
| H–S | 3.146 | 2 | 0.0217 | 0.0238 | 0.0293 | 0.0364 | 0.0484 | 0.0613 | 4% |
| H–S | 3.147 | 2 | 0.0217 | 0.0238 | 0.0292 | 0.0362 | 0.0481 | 0.0609 | 4% |
| H–S | 3.160 | 2 | 0.0223 | 0.0250 | 0.0313 | 0.0393 | 0.0527 | 0.0670 | 4% |
| H–S | 3.160 | 2 | 0.0223 | 0.0251 | 0.0314 | 0.0395 | 0.0531 | 0.0675 | 4% |
| Sr–H | 2.654 | 2 | 0.0299 | 0.0304 | 0.0327 | 0.0371 | 0.0462 | 0.0568 | 28% |
| Sr–H | 2.654 | 2 | 0.0299 | 0.0304 | 0.0327 | 0.0371 | 0.0462 | 0.0569 | 28% |
| Sr–H | 2.655 | 2 | 0.0299 | 0.0304 | 0.0327 | 0.0371 | 0.0463 | 0.0569 | 28% |
| Sr–H | 2.655 | 2 | 0.0299 | 0.0304 | 0.0327 | 0.0372 | 0.0463 | 0.0570 | 28% |
| Sr–H | 2.655 | 2 | 0.0299 | 0.0304 | 0.0327 | 0.0371 | 0.0462 | 0.0568 | 28% |
| Sr–H | 2.655 | 2 | 0.0299 | 0.0304 | 0.0327 | 0.0371 | 0.0462 | 0.0569 | 27% |
| Sr–H | 2.656 | 2 | 0.0305 | 0.0312 | 0.0338 | 0.0386 | 0.0485 | 0.0598 | 28% |
| Sr–H | 2.656 | 2 | 0.0305 | 0.0312 | 0.0338 | 0.0386 | 0.0484 | 0.0598 | 28% |
| Sr–H | 2.697 | 1 | 0.0167 | 0.0182 | 0.0212 | 0.0250 | 0.0318 | 0.0393 | 23% |
| Sr–H | 2.698 | 1 | 0.0167 | 0.0182 | 0.0212 | 0.0250 | 0.0318 | 0.0393 | 23% |
| Sr–H | 2.709 | 1 | 0.0171 | 0.0183 | 0.0209 | 0.0244 | 0.0308 | 0.0379 | 23% |
| Sr–H | 2.709 | 1 | 0.0171 | 0.0183 | 0.0209 | 0.0244 | 0.0308 | 0.0379 | 24% |
| Sr–H | 2.710 | 1 | 0.0171 | 0.0183 | 0.0209 | 0.0244 | 0.0309 | 0.0380 | 24% |
| Sr–H | 2.710 | 1 | 0.0171 | 0.0183 | 0.0209 | 0.0244 | 0.0308 | 0.0379 | 23% |
| Sr–H | 2.711 | 1 | 0.0171 | 0.0183 | 0.0209 | 0.0244 | 0.0308 | 0.0379 | 23% |
| Sr–H | 2.711 | 1 | 0.0171 | 0.0183 | 0.0209 | 0.0244 | 0.0308 | 0.0379 | 23% |
| Sr–H | 2.999 | 2 | 0.0282 | 0.0298 | 0.0342 | 0.0408 | 0.0527 | 0.0660 | 16% |
| Sr–H | 3.000 | 2 | 0.0281 | 0.0298 | 0.0343 | 0.0408 | 0.0528 | 0.0661 | 16% |
| Sr–H | 3.000 | 2 | 0.0281 | 0.0298 | 0.0343 | 0.0408 | 0.0528 | 0.0660 | 16% |
| Sr–H | 3.000 | 2 | 0.0281 | 0.0298 | 0.0343 | 0.0408 | 0.0528 | 0.0660 | 16% |
| Sr–H | 3.000 | 2 | 0.0281 | 0.0298 | 0.0342 | 0.0407 | 0.0526 | 0.0659 | 16% |
| Sr–H | 3.000 | 2 | 0.0281 | 0.0298 | 0.0342 | 0.0407 | 0.0527 | 0.0659 | 16% |
| Sr–H | 3.093 | 2 | 0.0270 | 0.0288 | 0.0336 | 0.0404 | 0.0526 | 0.0661 | 19% |
| Sr–H | 3.093 | 2 | 0.0270 | 0.0288 | 0.0336 | 0.0404 | 0.0526 | 0.0661 | 19% |
| Sr–H | 3.454 | 1 | 0.0091 | 0.0093 | 0.0102 | 0.0116 | 0.0139 | 0.0165 | 51% |
| Sr–H | 3.455 | 1 | 0.0091 | 0.0093 | 0.0102 | 0.0116 | 0.0139 | 0.0165 | 51% |
| Sr–H | 3.455 | 1 | 0.0091 | 0.0093 | 0.0102 | 0.0116 | 0.0139 | 0.0165 | 51% |
| Sr–H | 3.455 | 1 | 0.0091 | 0.0093 | 0.0102 | 0.0116 | 0.0139 | 0.0165 | 50% |
| Sr–H | 3.455 | 1 | 0.0091 | 0.0093 | 0.0102 | 0.0116 | 0.0139 | 0.0165 | 50% |
| Sr–H | 3.455 | 1 | 0.0091 | 0.0093 | 0.0102 | 0.0116 | 0.0139 | 0.0165 | 51% |
| Sr–H | 3.456 | 1 | 0.0091 | 0.0094 | 0.0105 | 0.0120 | 0.0146 | 0.0174 | 56% |
| Sr–H | 3.456 | 1 | 0.0091 | 0.0094 | 0.0105 | 0.0120 | 0.0146 | 0.0174 | 56% |
| Sr–N | 2.454 | 1 | 0.0042 | 0.0044 | 0.0055 | 0.0071 | 0.0098 | 0.0127 | 65% |
| Sr–N | 2.454 | 1 | 0.0042 | 0.0044 | 0.0055 | 0.0071 | 0.0098 | 0.0127 | 65% |
| Sr–N | 2.454 | 1 | 0.0042 | 0.0044 | 0.0055 | 0.0071 | 0.0098 | 0.0127 | 65% |
| Sr–N | 2.455 | 1 | 0.0042 | 0.0044 | 0.0055 | 0.0071 | 0.0098 | 0.0127 | 66% |
| Sr–N | 2.455 | 1 | 0.0043 | 0.0046 | 0.0059 | 0.0077 | 0.0107 | 0.0139 | 69% |
| Sr–N | 2.455 | 1 | 0.0042 | 0.0044 | 0.0055 | 0.0071 | 0.0098 | 0.0127 | 65% |
| Sr–N | 2.455 | 1 | 0.0042 | 0.0044 | 0.0055 | 0.0071 | 0.0098 | 0.0127 | 65% |
| Sr–N | 2.456 | 1 | 0.0043 | 0.0046 | 0.0059 | 0.0077 | 0.0107 | 0.0139 | 69% |
| Sr–N | 2.707 | 2 | 0.0054 | 0.0060 | 0.0082 | 0.0111 | 0.0158 | 0.0206 | 38% |
| Sr–N | 2.707 | 2 | 0.0054 | 0.0060 | 0.0082 | 0.0111 | 0.0158 | 0.0206 | 38% |
| Sr–N | 2.723 | 2 | 0.0055 | 0.0062 | 0.0085 | 0.0115 | 0.0164 | 0.0214 | 36% |
| Sr–N | 2.723 | 2 | 0.0055 | 0.0062 | 0.0085 | 0.0115 | 0.0164 | 0.0214 | 36% |
| Sr–N | 2.723 | 2 | 0.0055 | 0.0062 | 0.0085 | 0.0115 | 0.0164 | 0.0214 | 35% |
| Sr–N | 2.723 | 2 | 0.0055 | 0.0062 | 0.0085 | 0.0115 | 0.0163 | 0.0214 | 36% |
| Sr–N | 2.723 | 2 | 0.0055 | 0.0062 | 0.0085 | 0.0115 | 0.0163 | 0.0214 | 36% |
| Sr–N | 2.723 | 2 | 0.0055 | 0.0062 | 0.0085 | 0.0115 | 0.0164 | 0.0214 | 36% |
| Sr–N | 2.754 | 2 | 0.0057 | 0.0066 | 0.0094 | 0.0129 | 0.0184 | 0.0242 | 31% |
| Sr–N | 2.754 | 2 | 0.0057 | 0.0066 | 0.0094 | 0.0129 | 0.0184 | 0.0241 | 32% |
| Sr–N | 2.754 | 2 | 0.0057 | 0.0066 | 0.0094 | 0.0129 | 0.0184 | 0.0241 | 32% |
| Sr–N | 2.754 | 2 | 0.0057 | 0.0066 | 0.0094 | 0.0129 | 0.0184 | 0.0241 | 31% |
| Sr–N | 2.755 | 2 | 0.0057 | 0.0067 | 0.0095 | 0.0129 | 0.0185 | 0.0243 | 31% |
| Sr–N | 2.755 | 2 | 0.0057 | 0.0067 | 0.0095 | 0.0130 | 0.0185 | 0.0243 | 31% |
| Sr–N | 2.755 | 2 | 0.0057 | 0.0066 | 0.0095 | 0.0129 | 0.0185 | 0.0243 | 31% |
| Sr–N | 2.755 | 2 | 0.0057 | 0.0066 | 0.0095 | 0.0129 | 0.0185 | 0.0243 | 31% |
| Sr–S | 2.966 | 1 | 0.0036 | 0.0042 | 0.0063 | 0.0087 | 0.0126 | 0.0166 | 52% |
| Sr–S | 2.967 | 1 | 0.0036 | 0.0042 | 0.0063 | 0.0088 | 0.0127 | 0.0167 | 52% |
| Sr–S | 2.971 | 1 | 0.0036 | 0.0042 | 0.0063 | 0.0088 | 0.0127 | 0.0167 | 51% |
| Sr–S | 2.972 | 1 | 0.0036 | 0.0042 | 0.0063 | 0.0088 | 0.0127 | 0.0167 | 50% |
| Sr–S | 2.972 | 1 | 0.0036 | 0.0042 | 0.0063 | 0.0088 | 0.0127 | 0.0167 | 50% |
| Sr–S | 2.972 | 1 | 0.0036 | 0.0042 | 0.0063 | 0.0088 | 0.0127 | 0.0167 | 50% |
| Sr–S | 2.972 | 1 | 0.0036 | 0.0042 | 0.0063 | 0.0088 | 0.0127 | 0.0167 | 50% |
| Sr–S | 2.973 | 1 | 0.0036 | 0.0042 | 0.0063 | 0.0088 | 0.0127 | 0.0167 | 50% |
| Sr–S | 2.974 | 2 | 0.0035 | 0.0041 | 0.0061 | 0.0085 | 0.0122 | 0.0161 | 48% |
| Sr–S | 2.974 | 2 | 0.0035 | 0.0041 | 0.0061 | 0.0084 | 0.0122 | 0.0160 | 48% |
| Sr–S | 2.980 | 2 | 0.0036 | 0.0042 | 0.0062 | 0.0087 | 0.0126 | 0.0165 | 49% |
| Sr–S | 2.980 | 2 | 0.0036 | 0.0042 | 0.0062 | 0.0087 | 0.0126 | 0.0165 | 48% |
| Sr–S | 2.981 | 2 | 0.0036 | 0.0042 | 0.0063 | 0.0087 | 0.0126 | 0.0166 | 48% |
| Sr–S | 2.981 | 2 | 0.0036 | 0.0042 | 0.0063 | 0.0087 | 0.0126 | 0.0166 | 48% |
| Sr–S | 2.981 | 2 | 0.0036 | 0.0042 | 0.0063 | 0.0087 | 0.0126 | 0.0166 | 48% |
| Sr–S | 2.981 | 2 | 0.0036 | 0.0042 | 0.0063 | 0.0087 | 0.0126 | 0.0166 | 48% |
| Sr–S | 2.982 | 2 | 0.0037 | 0.0044 | 0.0066 | 0.0092 | 0.0134 | 0.0176 | 46% |
| Sr–S | 2.982 | 2 | 0.0037 | 0.0044 | 0.0066 | 0.0092 | 0.0134 | 0.0176 | 47% |
| Sr–S | 2.982 | 2 | 0.0037 | 0.0044 | 0.0066 | 0.0093 | 0.0134 | 0.0177 | 47% |
| Sr–S | 2.982 | 2 | 0.0037 | 0.0044 | 0.0066 | 0.0093 | 0.0135 | 0.0177 | 47% |
| Sr–S | 2.982 | 2 | 0.0037 | 0.0044 | 0.0066 | 0.0093 | 0.0134 | 0.0177 | 47% |
| Sr–S | 2.982 | 2 | 0.0037 | 0.0044 | 0.0066 | 0.0093 | 0.0135 | 0.0177 | 47% |
| Sr–S | 2.984 | 2 | 0.0037 | 0.0044 | 0.0067 | 0.0094 | 0.0136 | 0.0179 | 47% |
| Sr–S | 2.984 | 2 | 0.0037 | 0.0044 | 0.0067 | 0.0094 | 0.0136 | 0.0179 | 46% |
| Sr–S | 2.999 | 1 | 0.0038 | 0.0046 | 0.0070 | 0.0099 | 0.0144 | 0.0189 | 45% |
| Sr–S | 3.000 | 1 | 0.0038 | 0.0046 | 0.0070 | 0.0099 | 0.0143 | 0.0189 | 44% |
| Sr–S | 3.000 | 1 | 0.0038 | 0.0046 | 0.0070 | 0.0099 | 0.0143 | 0.0189 | 44% |
| Sr–S | 3.000 | 1 | 0.0038 | 0.0046 | 0.0070 | 0.0099 | 0.0143 | 0.0189 | 44% |
| Sr–S | 3.000 | 1 | 0.0038 | 0.0046 | 0.0070 | 0.0099 | 0.0143 | 0.0189 | 43% |
| Sr–S | 3.001 | 1 | 0.0038 | 0.0046 | 0.0071 | 0.0099 | 0.0144 | 0.0190 | 44% |
| Sr–S | 3.005 | 1 | 0.0038 | 0.0047 | 0.0073 | 0.0102 | 0.0148 | 0.0196 | 45% |
| Sr–S | 3.006 | 1 | 0.0038 | 0.0047 | 0.0073 | 0.0103 | 0.0149 | 0.0197 | 44% |

Where a shell is narrow, a measurement sees its thermal σ² and the static variance of its lengths added together. By kind, and split at any gap of over 0.2 Å, these are:

| Pair | Contacts in the primitive cell | Mean length (Å) | Static variance (Å²) | Thermal σ² at 20 K (Å²) | At 300 K | Range of lengths (Å) | Range of σ² at 300 K |
| --- | --- | --- | --- | --- | --- | --- | --- |
| H–N | 8 | 1.034 | 0.0000 | 0.0055 | 0.0055 | 1.033 to 1.034 | 0.0054 to 0.0055 |
| H–S | 16 | 3.149 | 0.0000 | 0.0218 | 0.0371 | 3.145 to 3.160 | 0.0362 to 0.0395 |
| Sr–H from 2.65 Å | 24 | 2.672 | 0.0006 | 0.0257 | 0.0332 | 2.654 to 2.711 | 0.0244 to 0.0386 |
| Sr–H from 3.00 Å | 16 | 3.023 | 0.0016 | 0.0279 | 0.0406 | 2.999 to 3.093 | 0.0404 to 0.0408 |
| Sr–H from 3.45 Å | 8 | 3.455 | 0.0000 | 0.0091 | 0.0117 | 3.454 to 3.456 | 0.0116 to 0.0120 |
| Sr–N from 2.45 Å | 8 | 2.455 | 0.0000 | 0.0042 | 0.0072 | 2.454 to 2.456 | 0.0071 to 0.0077 |
| Sr–N from 2.71 Å | 32 | 2.737 | 0.0003 | 0.0056 | 0.0122 | 2.707 to 2.755 | 0.0111 to 0.0130 |
| Sr–S | 48 | 2.982 | 0.0001 | 0.0036 | 0.0091 | 2.966 to 3.006 | 0.0084 to 0.0103 |

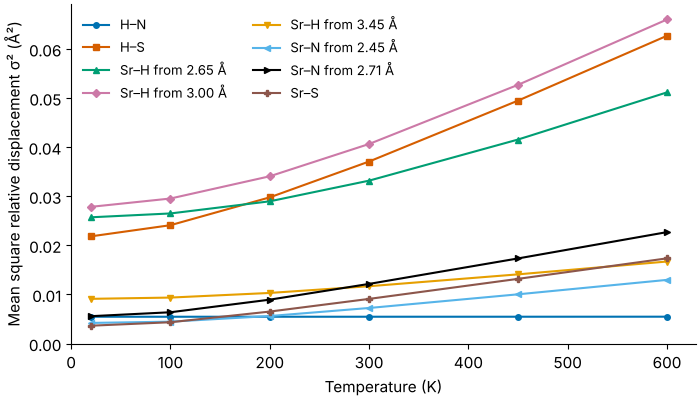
The mean σ² of each kind of near contact in S5. A stiff bond has a small value that rises slowly.

#### Pair distribution

Every pair within 13.5 Å adds a Gaussian of variance σ² at its distance. With ρᵢⱼ(r) the pairs of two elements per Å and per atom, each counted from both of its atoms, ρ the atoms per Å³ and w an element's weight, G(r) = Σ wᵢ·wⱼ·ρᵢⱼ(r)/(⟨w⟩²·r) − 4πr·ρ. Here ρ = 1/19.127. For X-rays w is taken as the atomic number, and for neutrons it is the natural element's scattering length in pymatgen's table. That length is negative for H, whose pairs with the other elements give negative peaks. At 300 K, in 1/Å²:

| r (Å) | X-rays | neutrons |
| --- | --- | --- |
| 1.20 | −0.79 | −1.04 |
| 1.30 | −0.85 | −0.86 |
| 1.40 | −0.92 | −0.92 |
| 1.50 | −0.99 | −0.99 |
| 1.60 | −1.05 | −1.05 |
| 1.70 | −1.12 | −1.12 |
| 1.80 | −1.18 | −1.18 |
| 1.90 | −1.25 | −1.25 |
| 2.00 | −1.31 | −1.32 |
| 2.10 | −1.38 | −1.40 |
| 2.20 | −1.43 | −1.48 |
| 2.30 | −1.39 | −1.20 |
| 2.40 | −1.10 | 0.10 |
| 2.50 | −0.99 | 0.37 |
| 2.60 | −0.80 | 0.94 |
| 2.70 | −0.25 | 3.35 |
| 2.80 | 0.29 | 2.90 |
| 2.90 | 2.26 | 1.38 |
| 3.00 | 3.17 | 0.55 |
| 3.10 | 0.34 | −1.45 |
| 3.20 | −1.67 | −2.56 |
| 3.30 | −2.05 | −2.59 |
| 3.40 | −2.01 | −2.39 |
| 3.50 | −1.67 | −1.77 |
| 3.60 | −0.45 | −0.58 |
| 3.70 | 1.59 | 0.72 |
| 3.80 | 3.71 | 2.22 |
| 3.90 | 4.38 | 3.81 |
| 4.00 | 3.63 | 4.78 |
| 4.10 | 2.70 | 4.25 |
| 4.20 | 1.73 | 2.14 |
| 4.30 | 0.51 | −0.25 |
| 4.40 | −0.52 | −1.61 |
| 4.50 | −0.86 | −1.58 |
| 4.60 | −0.45 | −0.51 |
| 4.70 | −0.54 | −0.05 |
| 4.80 | −1.07 | −0.48 |
| 4.90 | −0.75 | −0.26 |
| 5.00 | −0.31 | −0.17 |
| 5.10 | −1.12 | −1.56 |
| 5.20 | −2.22 | −2.75 |
| 5.30 | −2.17 | −2.42 |
| 5.40 | −1.37 | −1.75 |
| 5.50 | −1.38 | −2.03 |
| 5.60 | −2.17 | −2.70 |
| 5.70 | −2.36 | −2.77 |
| 5.80 | −1.28 | −1.97 |
| 5.90 | 0.50 | −0.55 |
| 6.00 | 0.91 | −0.05 |
| 6.10 | 0.07 | −0.47 |
| 6.20 | −0.21 | 0.42 |
| 6.30 | 0.56 | 3.20 |
| 6.40 | 1.67 | 5.39 |
| 6.50 | 1.76 | 4.87 |
| 6.60 | 1.10 | 2.66 |
| 6.70 | 1.08 | 1.08 |
| 6.80 | 2.28 | 1.61 |
| 6.90 | 3.33 | 3.13 |
| 7.00 | 3.45 | 3.89 |
| 7.10 | 3.24 | 3.64 |
| 7.20 | 2.11 | 1.92 |
| 7.30 | 0.02 | −0.93 |
| 7.40 | −1.86 | −3.33 |
| 7.50 | −2.85 | −4.47 |
| 7.60 | −3.27 | −4.80 |
| 7.70 | −3.45 | −4.84 |
| 7.80 | −2.92 | −4.22 |
| 7.90 | −1.20 | −2.51 |
| 8.00 | 0.06 | −1.09 |

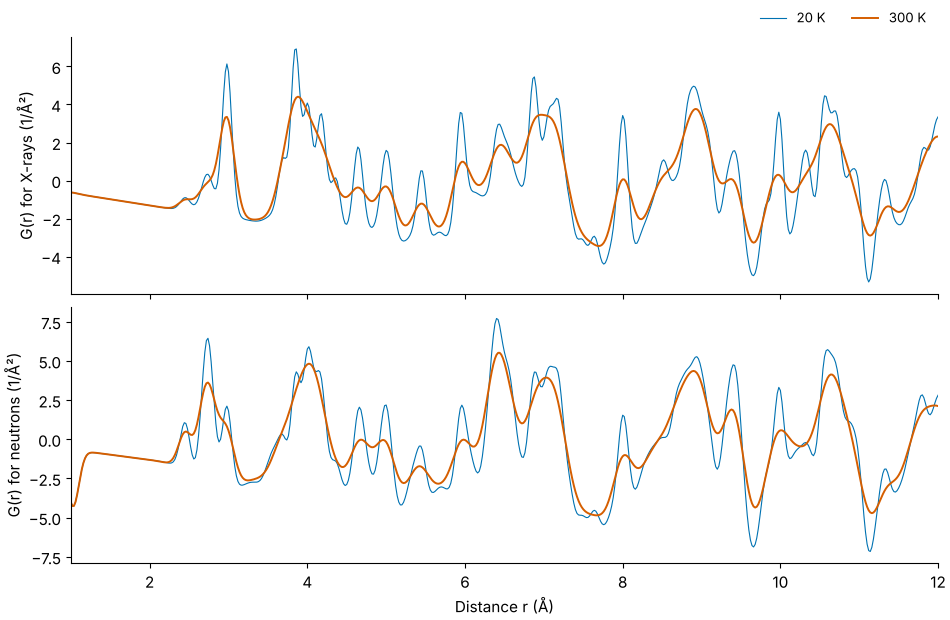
The reduced pair distribution function of S5 at 20 and 300 K, weighted for X-rays and for neutrons. The peaks' widths come from harmonic vibration alone, with no instrument's blur.

#### Kinetic energies and isotopes

An atom's kinetic energy K is half of its share of every mode's energy, and its mean force constant is its mass times its mean square angular frequency. K exceeds the classical 3kT/2 by an amount that, when hot, goes as the force constant over the mass, so among one element's sites the stiffest draws the heavy isotopes most. Modes too soft to count elsewhere are given their classical energy here. For a nominal isotope one unit heavier than the element's mean mass m, whether or not it has one, ln β = (K/kT − 3/2)/(m + 1), to first order in the mass. For the first site below at 300 K that is (137.208/25.852 − 1.5)/(1.01 + 1) = 1896.13×10⁻³. Between two phases at equilibrium the difference of their 1000 ln β is the vibrational part of the fractionation, per thousand. In the heaviest elements the nucleus's size matters more.

| Element | Atoms | Nearest neighbour (Å) | K at 20 K (meV) | K at 300 K | K at 600 K | Force constant (N/m) | 1000 ln β at 300 K | At 600 K |
| --- | --- | --- | --- | --- | --- | --- | --- | --- |
| H | 1 | 1.034 | 131.983 | 137.208 | 156.927 | 213 | 1896.13 | 764.49 |
| H | 1 | 1.033 | 131.886 | 137.285 | 157.196 | 215 | 1897.62 | 767.09 |
| H | 1 | 1.034 | 131.965 | 137.195 | 156.920 | 213 | 1895.88 | 764.43 |
| H | 1 | 1.033 | 131.892 | 137.288 | 157.196 | 215 | 1897.67 | 767.08 |
| H | 1 | 1.034 | 131.956 | 137.188 | 156.915 | 213 | 1895.75 | 764.38 |
| H | 1 | 1.034 | 131.975 | 137.200 | 156.920 | 213 | 1895.98 | 764.43 |
| H | 1 | 1.034 | 131.968 | 137.197 | 156.921 | 213 | 1895.92 | 764.43 |
| H | 1 | 1.034 | 131.969 | 137.195 | 156.917 | 213 | 1895.89 | 764.40 |
| N | 1 | 1.034 | 34.342 | 51.513 | 86.106 | 274 | 32.83 | 11.02 |
| N | 1 | 1.033 | 34.414 | 51.554 | 86.143 | 276 | 32.93 | 11.07 |
| N | 1 | 1.034 | 34.332 | 51.510 | 86.105 | 274 | 32.82 | 11.02 |
| N | 1 | 1.033 | 34.416 | 51.555 | 86.143 | 276 | 32.93 | 11.07 |
| N | 1 | 1.034 | 34.328 | 51.508 | 86.104 | 274 | 32.81 | 11.02 |
| N | 1 | 1.034 | 34.338 | 51.511 | 86.106 | 274 | 32.82 | 11.02 |
| N | 1 | 1.034 | 34.343 | 51.514 | 86.107 | 274 | 32.83 | 11.02 |
| N | 1 | 1.034 | 34.337 | 51.511 | 86.106 | 274 | 32.82 | 11.02 |
| S | 1 | 2.966 | 19.616 | 42.216 | 79.303 | 89 | 4.02 | 1.02 |
| S | 1 | 2.973 | 19.541 | 42.192 | 79.291 | 89 | 3.99 | 1.01 |
| S | 1 | 2.967 | 19.614 | 42.216 | 79.304 | 89 | 4.02 | 1.02 |
| S | 1 | 2.972 | 19.565 | 42.200 | 79.295 | 89 | 4.00 | 1.02 |
| S | 1 | 2.972 | 19.560 | 42.198 | 79.294 | 89 | 4.00 | 1.02 |
| S | 1 | 2.972 | 19.565 | 42.200 | 79.295 | 89 | 4.00 | 1.02 |
| S | 1 | 2.972 | 19.559 | 42.198 | 79.294 | 89 | 4.00 | 1.02 |
| S | 1 | 2.971 | 19.544 | 42.192 | 79.291 | 89 | 3.99 | 1.01 |
| Sr | 1 | 2.655 | 11.794 | 40.152 | 78.252 | 97 | 0.60 | 0.15 |
| Sr | 1 | 2.656 | 11.765 | 40.151 | 78.251 | 97 | 0.60 | 0.15 |
| Sr | 1 | 2.654 | 11.805 | 40.154 | 78.253 | 97 | 0.60 | 0.15 |
| Sr | 1 | 2.656 | 11.769 | 40.151 | 78.252 | 97 | 0.60 | 0.15 |
| Sr | 1 | 2.456 | 12.267 | 40.325 | 78.342 | 110 | 0.68 | 0.17 |
| Sr | 1 | 2.455 | 12.217 | 40.311 | 78.335 | 109 | 0.67 | 0.17 |
| Sr | 1 | 2.455 | 12.270 | 40.326 | 78.342 | 110 | 0.68 | 0.17 |
| Sr | 1 | 2.454 | 12.222 | 40.313 | 78.336 | 109 | 0.67 | 0.17 |
| Sr | 1 | 2.654 | 11.801 | 40.154 | 78.253 | 97 | 0.60 | 0.15 |
| Sr | 1 | 2.655 | 11.796 | 40.153 | 78.252 | 97 | 0.60 | 0.15 |
| Sr | 1 | 2.655 | 11.792 | 40.152 | 78.252 | 97 | 0.60 | 0.15 |
| Sr | 1 | 2.655 | 11.796 | 40.153 | 78.252 | 97 | 0.60 | 0.15 |
| Sr | 1 | 2.454 | 12.224 | 40.313 | 78.336 | 109 | 0.67 | 0.17 |
| Sr | 1 | 2.454 | 12.223 | 40.313 | 78.336 | 109 | 0.67 | 0.17 |
| Sr | 1 | 2.455 | 12.224 | 40.313 | 78.336 | 109 | 0.67 | 0.17 |
| Sr | 1 | 2.455 | 12.216 | 40.311 | 78.335 | 109 | 0.67 | 0.17 |

### Limits

As a test, six supercells were drawn from the harmonic phonons' own distribution of displacements, with zero-point motion. This is the rms force that the harmonic constants miss in them, as a share of the whole, at the first of 100, 300 and 600 K where it passes 40%. A large share need not shift an element's mean frequency much.

| T (K) | All atoms of S5 | H | N | S | Sr |
| --- | --- | --- | --- | --- | --- |
| 100 | 51% | 52% | 52% | 13% | 24% |

The motion is harmonic, so the peaks are symmetric. These values have no error bar of their own. In S5 51% of the rms force at 100 K isn't harmonic, so its values at that temperature and above are rough. No separate long-range electric term is added to the phonons, so the splitting of longitudinal from transverse optical modes is missing at Γ and rough near it. A shell ends at the widest gap in its distances that begins within 1.35 times the shortest. For loose contacts a small change of structure can move that end far, so their counts and means can't be compared between polymorphs. The H–S contacts stop at 3.160 Å, and the next is at 3.782 Å. Hydrogen's ln β is rough, since it is first order in a mass that doubles.
